# Simulated properties of K3CrB2O6, polymorph S9

The nominal charges in K3CrB2O6 are K +1, Cr +3, B +3 and O -2. A structure search gave the polymorphs and their orderings their names. “The learned potential” is the interatomic potential of that search. Our DFT code, like VASP, is a plane-wave DFT code. r²SCAN+EpsX is a hybrid whose share of exact exchange is set by the crystal's calculated ε∞. These logs supplement a report on the compound, whose other calculations supply the inputs that aren't derived here.

S9, an ordered state, as relaxed in r²SCAN+rVV10 with no U, in fractional coordinates:
P212121; a 6.258, b 7.552, c 14.668, α 90.0, β 90.0, γ 90.0
K 4a 0.966 0.617 0.682
K 4a 0.960 0.114 0.283
K 4a 0.186 0.137 0.529
Cr 4a 0.829 0.117 0.056
B 4a 0.225 0.632 0.858
B 4a 0.903 0.839 0.428
O 4a 0.436 0.603 0.890
O 4a 0.877 0.706 0.494
O 4a 0.110 0.472 0.862
O 4a 0.788 0.990 0.441
O 4a 0.145 0.786 0.833
O 4a 0.050 0.805 0.362
K has 6 to 8 O at 2.57–3.12 Å (uncounted ones from 3.12); Cr has 6 O at 1.94–2.09 Å; B has 3 O at 1.32–1.42 Å.
By those neighbours, the K polyhedra share corners, edges and faces with one another and form a three-dimensional network; the Cr polyhedra share corners with one another and form chains; no two B share an anion. All the bonds between cations and anions together form a three-dimensional network.

A calculation below may use another cell or other axes, or relax the structure again.

## Magnetism of K3CrB2O6, polymorph S9

These runs look for the magnetic ground state. They fix a Hubbard U, try several fillings of the open shells, and go on to compare spin orders where there are any to compare.

Starting structure, polymorph S9, as r²SCAN+rVV10 relaxed it
atoms  volume (Å³ an atom)
48     14.440

Our DFT code, linear response in r²SCAN+U, polymorph S9, in a first state, with U in = Cr 4.0 eV, cell repeated 2×1×1
Crystal: 96 atoms, lattice volume = 1386.244 Å³
Cr (atom 44 and its equivalents): n₀ = 4.2052, χ₀ = -0.2177 eV⁻¹, χ = -0.1200 eV⁻¹, U = 3.740 eV

Our DFT code, linear response in r²SCAN+U, polymorph S9, in the lowest state of the search below, with U in = Cr 3.74 eV, cell repeated 2×1×1
Crystal: 96 atoms, lattice volume = 1386.244 Å³
Cr (atom 44 and its equivalents): n₀ = 4.2128, χ₀ = -0.2195 eV⁻¹, χ = -0.1206 eV⁻¹, U = 3.736 eV

U by element, polymorph S9. The U used comes from the state before the last search, as the mean over that element's sites, and the last column is how far it moves when recalculated in that search's lowest state
element  U used (eV)  from             change (eV)
Cr       3.74         linear response  0.0

Occupation-matrix control in r²SCAN+U, polymorph S9, Cr with 3 electrons: 12 of 12 starts converged, and the lowest 10 end within 1 meV an ion of each other
above lowest (eV an ion)  gap (eV)  moments (μB)
0.0000                    3.91      Cr |m| 2.47 to 2.47

Our DFT code, U-ramping in r²SCAN+U, polymorph S9 (some columns)
ramp step   1: up U = 0.0000 eV  F+E_penalty+E_count = -46988.99088433 eV  (n_scf = 19, accepted)
ramp step   2: up U = 0.2500 eV  F+E_penalty+E_count = -46988.44924782 eV  (n_scf = 11, accepted)
ramp step   3: up U = 0.5000 eV  F+E_penalty+E_count = -46987.91073368 eV  (n_scf = 11, accepted)
ramp step   4: up U = 1.0000 eV  F+E_penalty+E_count = -46986.84293182 eV  (n_scf = 12, accepted)
ramp step   5: up U = 1.5000 eV  F+E_penalty+E_count = -46985.78722664 eV  (n_scf = 12, accepted)
ramp step   6: up U = 2.2500 eV  F+E_penalty+E_count = -46984.22589246 eV  (n_scf = 12, accepted)
ramp step   7: up U = 3.0000 eV  F+E_penalty+E_count = -46982.69070673 eV  (n_scf = 13, accepted)
ramp step   8: up U = 3.7400 eV  F+E_penalty+E_count = -46981.20114686 eV  (n_scf = 13, accepted)

The routes to the ground state at that U, polymorph S9. Each is named for its start, which the run is free to leave. The fillings tried have the nominal charge's count of electrons, or one within an electron of it. Where none of them beat the state that the search began with, an element's lowest filling is that state's
route                          E (eV)        gap (eV)  moments (μB)
lowest of all                  -46981.21193  4.259     Cr -2.46,-2.46,+2.46,+2.46
each element's lowest filling  -46981.20114  3.909     Cr +2.47,+2.47,+2.47,+2.47
Our code's search              -46981.21193  4.259     Cr -2.46,-2.46,+2.46,+2.46
U-ramping                      -46981.20115  3.907     Cr +2.47,+2.47,+2.47,+2.47

Unlike fillings after relaxation of the cell and atoms in r²SCAN+U+D4, polymorph S9. The spin orders are calculated on filling 1
state      atoms  volume (Å³ an atom)  space group  E (eV)        gap (eV)  moments (μB)
filling 1  48     14.729               P2_12_12_1   -46983.65414  3.782     Cr +2.48,+2.48,+2.48,+2.48
filling 2  48     14.688               P2_12_12_1   -46978.65859  3.515     Cr +0.84,+0.84,+0.84,+0.84

The same in HSE06+D4, polymorph S9
state      E (eV)        gap (eV)  moments (μB)
filling 1  -46884.10421  4.633     Cr +2.46,+2.46,+2.46,+2.46
filling 2  -46879.65709  3.747     Cr +0.82,+0.82,+0.82,+0.82

The primitive cell to which the supercells and wavevectors below refer, and its spins, polymorph S9
a =   6.3252  -0.0000  -0.0001  (Å; length 6.325)
b =  -0.0000   7.5873   0.0001  (Å; length 7.587)
c =  -0.0002   0.0001  14.7314  (Å; length 14.731)
element  fractional position   moment (μB)
Cr       0.8253 0.1173 0.0553  +2.48
Cr       0.1754 0.6173 0.4446  +2.48
Cr       0.6754 0.8833 0.5553  +2.48
Cr       0.3253 0.3833 0.9446  +2.48

Collinear spin orders in r²SCAN+U, polymorph S9: the lowest 14 of 16, each against parallel spins in its own supercell (rows of the matrix on the primitive cell)
supercell    spins     above parallel (meV a primitive cell)  gap (eV)
100/010/001  udud      -10.437                                4.16
100/011/002  uudududd  -10.418                                4.14
100/011/002  uududdud  -10.413                                4.14
100/010/001  uudd      -10.411                                4.14
100/011/002  uuududdd  -5.187                                 3.82
100/020/001  uududdud  -5.185                                 3.82
100/020/001  uuuddddu  -5.176                                 3.82
101/010/002  uuudddud  -5.166                                 3.85
101/010/002  uuuddddu  -5.131                                 3.86
101/010/002  uuuudddd  -5.118                                 3.86
101/010/002  uduududd  -5.102                                 3.87
110/020/001  uududdud  -5.099                                 3.86
110/020/001  uuuddddu  -5.089                                 3.85
100/020/001  uuuududd  -2.567                                 3.81

The order that is called the lowest from here on, polymorph S9
udud in 100/010/001

Heisenberg fit, E = −Σ J s·s′ over pairs of unit spins within 7.75 Å, polymorph S9: 16 orders, rms energy 6.512 meV, rms miss of an order that is left out 0.007 meV
pair   distance (Å)  pairs a cell  J (meV)  error (meV)
Cr–Cr  4.09–4.09     4             -1.306   0.001
Cr–Cr  6.33–6.33     4             0.011    0.000
Cr–Cr  6.61–6.61     4             0.002    0.001
Cr–Cr  7.22–7.22     4             -0.001   0.001
Cr–Cr  7.59–7.59     4             0.004    0.000
Cr–Cr  7.64–7.64     4             0.002    0.001

Our DFT code, HSE06, polymorph S9, the lowest order, run in supercell 100/010/001
Crystal: 48 atoms, lattice volume = 706.974 Å³
Magnetization: 0.0000 μB (166.0000 up, 166.0000 down)
Absolute magnetization: 12.9439 μB (∫|ρ↑−ρ↓|, with the PAW one-centre terms)
E sigma→0 (E₀):  -46878.918303 eV

Our DFT code, HSE06, polymorph S9, a rival (uudd in 100/010/001), run in supercell 100/010/001
Crystal: 48 atoms, lattice volume = 706.974 Å³
Magnetization: 0.0000 μB (166.0000 up, 166.0000 down)
Absolute magnetization: 12.9467 μB (∫|ρ↑−ρ↓|, with the PAW one-centre terms)
E sigma→0 (E₀):  -46878.918247 eV

That rival above the lowest order, polymorph S9. It is the closest among the orders that fit one supercell with the lowest, kept their moments before the hybrid and differ from it in the fitted pairs' alignments. The hybrid's difference is rounded to a hundredth of a meV
functional  meV a primitive cell
r²SCAN+U    0.026
HSE06       0.060
other orders that lie below that rival in r²SCAN+U and weren't run in HSE06: 2, the nearest within 0.019 meV of the lowest

Classical Monte Carlo on the fitted couplings, without anisotropy, polymorph S9. The order parameter m is the root of the spins' share in their strongest wavevector, and the other columns are the largest cell's. χ is from the net moment's mean square with nothing subtracted, so in a cell with a net moment it grows with the cell
T (K)  m, 288 spins  m, 1280 spins  m, 4032 spins  C (k_B a spin)  χ (μB/T a spin)  net moment / saturation  wavevector
0.205  0.678         0.822          0.787          1.08            0.0407           0.001                    0 0 0
0.272  0.651         0.725          0.719          1.20            0.0457           0.001                    0 0 0
0.361  0.561         0.559          0.701          0.85            0.0488           0.002                    0 0 0
0.48   0.492         0.433          0.504          1.10            0.0443           0.002                    0 0 0
0.636  0.498         0.331          0.284          0.97            0.0511           0.002                    0 0.083 0
0.845  0.462         0.314          0.228          1.00            0.0531           0.003                    0 0 0.333

Peaks in that Monte Carlo, polymorph S9
spins  peak of m's variance (K)  maximum of smoothed C (K)  its height (k_B a spin)
288    0.22                      4.01                       1.16
1280   0.45                      3.73                       1.11
4032   0.44                      3.24                       1.11
peak of m's variance for 8 sets of couplings drawn from the fit's errors, each cooled through half as many temperatures, 288 spins (K): 0.57, 0.32, 0.32, 0.32, 0.32, 0.33, 0.32, 0.32
their standard deviation (K): 0.09
m at the lowest temperature (0.205 K), from the smallest cell to the largest: 0.678, 0.822, 0.787
the largest cell's strongest wavevector at the 11 temperatures below the peak: 0 0 0 at 11
its highest m there: 0.793

The lowest order after its own relaxation in r²SCAN+U+D4, polymorph S9
state         atoms  volume (Å³ an atom)  space group  E (eV)        gap (eV)  moments (μB)
lowest order  48     14.726               P2_12_12_1   -46983.66555  4.159     Cr +2.48,-2.48,+2.48,-2.48



Our DFT code, the lowest of the runs with spin–orbit coupling, polymorph S9. Fully relativistic potentials give this energy a zero of its own.
r²SCAN+U gives a shell that isn't half full too little orbital moment, in an f shell by several times, so its orbital and total moments here are unreliable
Magnetization: |M| = 0.0005 μB,  M = (+0.0000, +0.0005, -0.0000) μB
E sigma→0 (E₀):  -46970.524287 eV
--- Hubbard shell moments (per corrected site; Tr N in electrons; μ in μ_B) ---
  shell 0 (Cr): Tr N=4.2027  μ_S=(+2.9330, -0.0014, +0.0034)  μ_L=(-0.0272, +0.0003, +0.0005)  μ=(+2.9058, -0.0011, +0.0038)
  shell 1 (Cr): Tr N=4.2027  μ_S=(-2.9330, +0.0015, -0.0034)  μ_L=(+0.0272, +0.0003, -0.0005)  μ=(-2.9058, +0.0018, -0.0038)
  shell 2 (Cr): Tr N=4.2027  μ_S=(+2.9330, -0.0014, +0.0037)  μ_L=(-0.0272, +0.0003, -0.0005)  μ=(+2.9058, -0.0011, +0.0031)
  shell 3 (Cr): Tr N=4.2027  μ_S=(-2.9330, +0.0015, -0.0037)  μ_L=(+0.0272, +0.0003, +0.0005)  μ=(-2.9058, +0.0018, -0.0031)

Our DFT code, high-frequency dielectric tensor by linear response in HSE06, polymorph S9, and the hybrid's share of exact exchange
  2.518   -0.000   -0.000
 -0.000    2.590   -0.000
 -0.000   -0.000    2.441
3 / trace = 3 / 7.549 = 0.397
Our DFT code warned that the k-mesh looks too coarse for this response.

### Limits

An order is the lowest only among the collinear ones that were tried, and on the one state of the open shells that they started from. Any temperature is for classical spins with fitted couplings. For an open f shell that isn't half filled, those leave out the shell's large anisotropy, and the temperature is no prediction.

## Charges and bonding of K3CrB2O6 in polymorph S9

It is one ordered structure, in space group P212121.

Bader's analysis divides space at the surfaces across which the electron density has no gradient, so that each nucleus has a basin. The basins were found in the density of all electrons, rebuilt from the projector-augmented waves, with the weights of Yu and Trinkle in critic2. The smooth valence density was then added up in them, since a grid can't resolve the cusps at the nuclei.

The cell has 48 atoms, and these vectors in Å, which fix the axes x, y and z and all fractional coordinates: a₁ = (6.2576, 0.0000, 0.0000); a₂ = (0.0000, 7.5515, 0.0000); a₃ = (0.0000, 0.0000, 14.6678). The density is that of r²SCAN+rVV10 in VASP at 600 eV, on a 3×3×1 mesh of k-points, and is tabulated on a grid of 90×108×216 points. A Hubbard U − J of 2.2 eV on the d shell of Cr is added, as calculated in VASP for this composition, chosen within the range tried to match HSE06's moment, and the structure is kept as it was relaxed, without a U and with the relaxation's own spins. The spins are in the lowest collinear order that was found for a cell of 48 atoms, with opposed sublattices.

```
       N       E                     dE             d eps       ncg     rms          rms(c)
DAV:   1     0.785054937243E+04    0.78505E+04   -0.14843E+05  4576   0.190E+03
DAV:   2     0.131435009209E+04   -0.65362E+04   -0.63104E+04  7360   0.108E+03
DAV:   3    -0.275855742020E+03   -0.15902E+04   -0.14960E+04  8380   0.577E+02
DAV:   4    -0.598567458597E+03   -0.32271E+03   -0.31364E+03  8400   0.293E+02
DAV:   5    -0.654184188561E+03   -0.55617E+02   -0.53957E+02  8400   0.123E+02
DAV:   6    -0.667434193768E+03   -0.13250E+02   -0.12679E+02  8400   0.667E+01    0.837E+01
DAV:   7    -0.465748749991E+03    0.20169E+03   -0.25076E+02  7616   0.997E+01    0.343E+01
DAV:   8    -0.471546432468E+03   -0.57977E+01   -0.61978E+01  8256   0.468E+01    0.257E+01
DAV:   9    -0.470250695425E+03    0.12957E+01   -0.21772E+01  8384   0.280E+01    0.155E+01
DAV:  10    -0.469819469308E+03    0.43123E+00   -0.94072E+00  7984   0.159E+01    0.900E+00
DAV:  11    -0.470273028543E+03   -0.45356E+00   -0.27138E+00  7792   0.866E+00    0.300E+00
DAV:  12    -0.470293802004E+03   -0.20773E-01   -0.76325E-01  7520   0.658E+00    0.169E+00
DAV:  13    -0.470329649035E+03   -0.35847E-01   -0.11420E-01  8384   0.260E+00    0.128E+00
DAV:  14    -0.470329266805E+03    0.38223E-03   -0.28677E-02  8224   0.825E-01    0.103E+00
DAV:  15    -0.470346155677E+03   -0.16889E-01   -0.44274E-02  7016   0.105E+00    0.529E-01
DAV:  16    -0.470345828951E+03    0.32673E-03   -0.89631E-03  7784   0.642E-01    0.135E-01
DAV:  17    -0.470345982485E+03   -0.15353E-03   -0.16040E-03  8160   0.265E-01    0.106E-01
DAV:  18    -0.470346256580E+03   -0.27409E-03   -0.36894E-04  7136   0.130E-01    0.656E-02
DAV:  19    -0.470346323352E+03   -0.66772E-04   -0.24264E-04  6688   0.851E-02    0.196E-02
DAV:  20    -0.470346327471E+03   -0.41189E-05   -0.23162E-05  3616   0.608E-02
   1 F= -.47034633E+03 E0= -.47034633E+03  d E =-.638725E-11  mag=    -0.0000
```

This is critic2's table, with the atoms in order of atomic number. Volumes are in bohr³, each of 0.14818 Å³. The last column has the valence electrons in each basin, and the columns cp, ncp and mult, which label the sites, aren't used. Nor are Pop and Lap, the sums of the whole density and its Laplacian, which the cusps spoil.

```
* Integrated atomic properties
# Integrable properties 1 to 4
# Id   cp   ncp   Name  Z   mult     Volume            Pop             Lap          electrons
  1    1    1      B    5   --   1.21059714E+01  2.65107970E+00  2.58765071E-02  6.61483749E-01
  2    2    2      B    5   --   1.18260683E+01  2.63497575E+00  2.79338302E-02  6.49247240E-01
  3    3    1      B    5   --   1.21059358E+01  2.65107586E+00  2.58752430E-02  6.61482095E-01
  4    4    2      B    5   --   1.18261406E+01  2.63497899E+00  2.79333322E-02  6.49248574E-01
  5    5    2      B    5   --   1.18260740E+01  2.63497674E+00  2.79338636E-02  6.49248014E-01
  6    6    1      B    5   --   1.21058947E+01  2.65107229E+00  2.58744023E-02  6.61477650E-01
  7    7    2      B    5   --   1.18261761E+01  2.63497983E+00  2.79334412E-02  6.49248918E-01
  8    8    1      B    5   --   1.21059852E+01  2.65107940E+00  2.58753610E-02  6.61485249E-01
  9    9    3      O    8   --   1.13535192E+02  9.49590925E+00 -6.02608475E-02  7.49826353E+00
  10   10   4      O    8   --   1.04276275E+02  9.52009544E+00  4.50044124E-03  7.50520725E+00
  11   11   3      O    8   --   1.13535495E+02  9.49591830E+00 -6.02465509E-02  7.49828248E+00
  12   12   4      O    8   --   1.04276068E+02  9.52010358E+00  4.50924365E-03  7.50519137E+00
  13   13   4      O    8   --   1.04276357E+02  9.52009115E+00  4.49159324E-03  7.50520481E+00
  14   14   3      O    8   --   1.13534716E+02  9.49592066E+00 -6.02549976E-02  7.49825933E+00
  15   15   4      O    8   --   1.04276013E+02  9.52009992E+00  4.51673131E-03  7.50518770E+00
  16   16   3      O    8   --   1.13535559E+02  9.49591314E+00 -6.02539868E-02  7.49828310E+00
  17   17   5      O    8   --   1.15686481E+02  9.59897423E+00 -2.97705359E-02  7.48459003E+00
  18   18   6      O    8   --   1.09522523E+02  9.59079253E+00 -5.84239428E-02  7.52522455E+00
  19   19   5      O    8   --   1.15687857E+02  9.59897009E+00 -2.97630848E-02  7.48461385E+00
  20   20   6      O    8   --   1.09521800E+02  9.59079970E+00 -5.84239913E-02  7.52520248E+00
  21   21   6      O    8   --   1.09522230E+02  9.59079094E+00 -5.84080031E-02  7.52522079E+00
  22   22   5      O    8   --   1.15686755E+02  9.59897570E+00 -2.97654097E-02  7.48458610E+00
  23   23   6      O    8   --   1.09521673E+02  9.59079074E+00 -5.84126053E-02  7.52519678E+00
  24   24   5      O    8   --   1.15687021E+02  9.59898453E+00 -2.97581933E-02  7.48460580E+00
  25   25   7      O    8   --   1.37708998E+02  9.75255532E+00  1.24264853E-02  7.59462318E+00
  26   26   8      O    8   --   1.10349810E+02  9.52180439E+00 -5.07010001E-02  7.52551982E+00
  27   27   7      O    8   --   1.37709505E+02  9.75255595E+00  1.24378252E-02  7.59463446E+00
  28   28   8      O    8   --   1.10349099E+02  9.52179522E+00 -5.07180544E-02  7.52550120E+00
  29   29   8      O    8   --   1.10350061E+02  9.52179934E+00 -5.06881987E-02  7.52552519E+00
  30   30   7      O    8   --   1.37708042E+02  9.75256642E+00  1.24433584E-02  7.59461397E+00
  31   31   8      O    8   --   1.10349204E+02  9.52179660E+00 -5.07232338E-02  7.52549869E+00
  32   32   7      O    8   --   1.37709686E+02  9.75255722E+00  1.24460648E-02  7.59464150E+00
  33   33   9      K    19  --   1.33603001E+02  1.80263102E+01 -7.90042289E-02  8.13511268E+00
  34   34   10     K    19  --   1.32355363E+02  1.77777276E+01  9.27134295E-02  8.14889461E+00
  35   35   9      K    19  --   1.33602826E+02  1.80263133E+01 -7.89773854E-02  8.13509693E+00
  36   36   10     K    19  --   1.32355282E+02  1.77777250E+01  9.26847679E-02  8.14889421E+00
  37   37   10     K    19  --   1.32355576E+02  1.77777246E+01  9.27149154E-02  8.14890585E+00
  38   38   9      K    19  --   1.33602972E+02  1.80263116E+01 -7.89593174E-02  8.13510498E+00
  39   39   10     K    19  --   1.32355449E+02  1.77777262E+01  9.26848907E-02  8.14888934E+00
  40   40   9      K    19  --   1.33602836E+02  1.80263120E+01 -7.90056766E-02  8.13510420E+00
  41   41   11     K    19  --   1.33989607E+02  1.81692114E+01  1.13727808E-01  8.13237093E+00
  42   42   11     K    19  --   1.33989321E+02  1.81692162E+01  1.13745797E-01  8.13234618E+00
  43   43   11     K    19  --   1.33989285E+02  1.81692169E+01  1.13760714E-01  8.13234204E+00
  44   44   11     K    19  --   1.33989863E+02  1.81692106E+01  1.13731168E-01  8.13237327E+00
  45   45   12     Cr   24  --   5.43959735E+01  2.14054114E+01  9.36538405E-04  1.21394913E+01
  46   46   12     Cr   24  --   5.43957840E+01  2.14053948E+01  9.26911019E-04  1.21394860E+01
  47   47   12     Cr   24  --   5.43957134E+01  2.14053926E+01  9.44210443E-04  1.21394865E+01
  48   48   12     Cr   24  --   5.43958807E+01  2.14054087E+01  9.40370076E-04  1.21394918E+01
------------------------------------------------------------------------------------------------
  Sum                            4.67741940E+03  5.52579392E+02 -1.59367371E-11  3.31999990E+02
```

critic2 took 7.7 s, reading the grids included, with 16 threads (AMD EPYC).

The basins hold 332.000 of the cell's 332 valence electrons, and fill 693.12 of its 693.12 Å³. An atom's charge is the valence count that the calculation gives it, less the electrons N in its basin. Its radius is that of a sphere of the basin's volume.

The moments are sums of VASP's spin density in soft-edged spheres round the atoms, as large as can be without overlapping (radii Cr 0.88 Å). They miss the spin between the spheres, so they can lie below VASP's projected moments.

| Site | Atoms | Fractional position | Valence | N | Charge (e) | Volume (Å³) | Radius (Å) | Moment in a sphere (μB) |
| --- | --- | --- | --- | --- | --- | --- | --- | --- |
| K1 | 4 | 0.966 0.617 0.682 | 9 | 8.135 | +0.865 | 19.80 | 1.68 | 0.00, 0.00, 0.00, 0.00 |
| K2 | 4 | 0.960 0.114 0.283 | 9 | 8.149 | +0.851 | 19.61 | 1.67 | 0.00, 0.00, 0.00, 0.00 |
| K3 | 4 | 0.186 0.137 0.529 | 9 | 8.132 | +0.868 | 19.86 | 1.68 | 0.00, 0.00, 0.00, 0.00 |
| Cr | 4 | 0.829 0.117 0.056 | 14 | 12.139 | +1.861 | 8.06 | 1.24 | +2.44, -2.44, +2.44, -2.44 |
| B1 | 4 | 0.225 0.632 0.858 | 3 | 0.661 | +2.338 | 1.79 | 0.75 | 0.00, 0.00, 0.00, 0.00 |
| B2 | 4 | 0.903 0.839 0.428 | 3 | 0.649 | +2.351 | 1.75 | 0.75 | 0.00, 0.00, 0.00, 0.00 |
| O1 | 4 | 0.436 0.603 0.890 | 6 | 7.498 | -1.498 | 16.82 | 1.59 | 0.00, 0.00, 0.00, 0.00 |
| O2 | 4 | 0.877 0.706 0.494 | 6 | 7.505 | -1.505 | 15.45 | 1.55 | 0.00, 0.00, 0.00, 0.00 |
| O3 | 4 | 0.110 0.472 0.862 | 6 | 7.485 | -1.485 | 17.14 | 1.60 | 0.00, 0.00, 0.00, 0.00 |
| O4 | 4 | 0.788 0.990 0.441 | 6 | 7.525 | -1.525 | 16.23 | 1.57 | 0.00, 0.00, 0.00, 0.00 |
| O5 | 4 | 0.145 0.786 0.833 | 6 | 7.595 | -1.595 | 20.41 | 1.70 | 0.00, 0.00, 0.00, 0.00 |
| O6 | 4 | 0.050 0.805 0.362 | 6 | 7.526 | -1.526 | 16.35 | 1.57 | 0.00, 0.00, 0.00, 0.00 |

For an error bar the charges were found again in r²SCAN+U with lighter settings: 500 eV, a 2×2×1 mesh, a grid of 80×90×180 points and no rVV10.

```
* Integrated atomic properties
# Integrable properties 1 to 4
# Id   cp   ncp   Name  Z   mult     Volume            Pop             Lap          electrons
  1    1    1      B    5   --   1.24169488E+01  2.66822854E+00  6.94840734E-02  6.74497433E-01
  2    2    2      B    5   --   1.19800142E+01  2.64804451E+00  3.76582732E-02  6.59164625E-01
  3    3    1      B    5   --   1.24169488E+01  2.66822854E+00  6.94840734E-02  6.74497433E-01
  4    4    2      B    5   --   1.19800142E+01  2.64804451E+00  3.76582732E-02  6.59164625E-01
  5    5    2      B    5   --   1.19800142E+01  2.64804451E+00  3.76582732E-02  6.59164625E-01
  6    6    1      B    5   --   1.24169488E+01  2.66822854E+00  6.94840734E-02  6.74497433E-01
  7    7    2      B    5   --   1.19800142E+01  2.64804451E+00  3.76582732E-02  6.59164625E-01
  8    8    1      B    5   --   1.24169488E+01  2.66822854E+00  6.94840734E-02  6.74497433E-01
  9    9    3      O    8   --   1.13447725E+02  9.49465272E+00 -1.09465835E-03  7.49539699E+00
  10   10   4      O    8   --   1.04374730E+02  9.49027584E+00  1.82976832E-02  7.50310201E+00
  11   11   3      O    8   --   1.13447725E+02  9.49465272E+00 -1.09465835E-03  7.49539699E+00
  12   12   4      O    8   --   1.04374730E+02  9.49027584E+00  1.82976832E-02  7.50310201E+00
  13   13   4      O    8   --   1.04374730E+02  9.49027584E+00  1.82976832E-02  7.50310201E+00
  14   14   3      O    8   --   1.13447725E+02  9.49465272E+00 -1.09465836E-03  7.49539699E+00
  15   15   4      O    8   --   1.04374730E+02  9.49027584E+00  1.82976832E-02  7.50310201E+00
  16   16   3      O    8   --   1.13447725E+02  9.49465272E+00 -1.09465837E-03  7.49539699E+00
  17   17   5      O    8   --   1.15456840E+02  9.44212050E+00 -4.47310189E-02  7.48078320E+00
  18   18   6      O    8   --   1.09501292E+02  9.55430887E+00  6.62629554E-02  7.52132365E+00
  19   19   5      O    8   --   1.15456840E+02  9.44212050E+00 -4.47310189E-02  7.48078320E+00
  20   20   6      O    8   --   1.09501292E+02  9.55430887E+00  6.62629553E-02  7.52132365E+00
  21   21   6      O    8   --   1.09501292E+02  9.55430887E+00  6.62629554E-02  7.52132365E+00
  22   22   5      O    8   --   1.15456840E+02  9.44212050E+00 -4.47310189E-02  7.48078320E+00
  23   23   6      O    8   --   1.09501292E+02  9.55430887E+00  6.62629553E-02  7.52132365E+00
  24   24   5      O    8   --   1.15456840E+02  9.44212050E+00 -4.47310189E-02  7.48078320E+00
  25   25   7      O    8   --   1.37414108E+02  9.59133737E+00 -4.42591153E-02  7.58973752E+00
  26   26   8      O    8   --   1.10004157E+02  9.50426997E+00  1.10665933E-03  7.52051429E+00
  27   27   7      O    8   --   1.37414108E+02  9.59133737E+00 -4.42591152E-02  7.58973752E+00
  28   28   8      O    8   --   1.10004157E+02  9.50426997E+00  1.10665932E-03  7.52051429E+00
  29   29   8      O    8   --   1.10004157E+02  9.50426997E+00  1.10665933E-03  7.52051429E+00
  30   30   7      O    8   --   1.37414108E+02  9.59133737E+00 -4.42591153E-02  7.58973752E+00
  31   31   8      O    8   --   1.10004157E+02  9.50426997E+00  1.10665933E-03  7.52051429E+00
  32   32   7      O    8   --   1.37414108E+02  9.59133737E+00 -4.42591152E-02  7.58973752E+00
  33   33   9      K    19  --   1.33669368E+02  1.72503897E+01  6.83420522E-03  8.13403166E+00
  34   34   10     K    19  --   1.32326046E+02  1.93148508E+01  7.67663799E-02  8.14780944E+00
  35   35   9      K    19  --   1.33669368E+02  1.72503897E+01  6.83420520E-03  8.13403166E+00
  36   36   10     K    19  --   1.32326046E+02  1.93148508E+01  7.67663800E-02  8.14780944E+00
  37   37   10     K    19  --   1.32326046E+02  1.93148508E+01  7.67663799E-02  8.14780944E+00
  38   38   9      K    19  --   1.33669368E+02  1.72503897E+01  6.83420521E-03  8.13403166E+00
  39   39   10     K    19  --   1.32326046E+02  1.93148508E+01  7.67663799E-02  8.14780944E+00
  40   40   9      K    19  --   1.33669368E+02  1.72503897E+01  6.83420517E-03  8.13403166E+00
  41   41   11     K    19  --   1.34298324E+02  1.86330487E+01 -2.19040602E-01  8.13113046E+00
  42   42   11     K    19  --   1.34298324E+02  1.86330487E+01 -2.19040602E-01  8.13113046E+00
  43   43   11     K    19  --   1.34298324E+02  1.86330487E+01 -2.19040602E-01  8.13113046E+00
  44   44   11     K    19  --   1.34298324E+02  1.86330487E+01 -2.19040602E-01  8.13113046E+00
  45   45   12     Cr   24  --   5.44652952E+01  2.10321917E+01  3.27151653E-02  1.21425060E+01
  46   46   12     Cr   24  --   5.44652952E+01  2.10321917E+01  3.27151653E-02  1.21425060E+01
  47   47   12     Cr   24  --   5.44652952E+01  2.10321917E+01  3.27151653E-02  1.21425060E+01
  48   48   12     Cr   24  --   5.44652952E+01  2.10321917E+01  3.27151653E-02  1.21425060E+01
------------------------------------------------------------------------------------------------
  Sum                            4.67741940E+03  5.54494878E+02 -7.83179771E-12  3.31999989E+02
```

critic2 took 5.6 s, reading the grids included, with 16 threads (AMD EPYC).

Then they were found with those settings in the hybrid HSE06, with no U.

```
       N       E                     dE             d eps       ncg     rms          rms(c)
DAV:   1    -0.436220460643E+03   -0.43622E+03   -0.43784E+00  4856   0.148E+01    0.269E+00
DAV:   2    -0.436262083542E+03   -0.41623E-01   -0.35518E-01  6080   0.477E+00    0.270E+00
DAV:   3    -0.436256549616E+03    0.55339E-02   -0.57731E-02  5664   0.176E+00    0.212E+00
DAV:   4    -0.436254198899E+03    0.23507E-02   -0.16046E-02  4416   0.859E-01    0.159E+00
DAV:   5    -0.436253000875E+03    0.11980E-02   -0.43249E-03  3184   0.573E-01    0.121E+00
DAV:   6    -0.436252230977E+03    0.76990E-03   -0.17016E-03  2368   0.453E-01    0.904E-01
DAV:   7    -0.436251809044E+03    0.42193E-03   -0.14170E-03  2208   0.452E-01    0.678E-01
DAV:   8    -0.436251624387E+03    0.18466E-03   -0.13416E-03  1976   0.437E-01    0.506E-01
DAV:   9    -0.436251572787E+03    0.51600E-04   -0.12583E-03  1920   0.444E-01    0.378E-01
DAV:  10    -0.436251591207E+03   -0.18420E-04   -0.11296E-03  1920   0.404E-01    0.280E-01
DAV:  11    -0.436251641388E+03   -0.50181E-04   -0.99056E-04  1920   0.405E-01    0.208E-01
DAV:  12    -0.436251702758E+03   -0.61370E-04   -0.85399E-04  1920   0.353E-01    0.153E-01
DAV:  13    -0.436251764596E+03   -0.61838E-04   -0.72584E-04  1920   0.349E-01    0.113E-01
DAV:  14    -0.436251821084E+03   -0.56488E-04   -0.61019E-04  1872   0.300E-01
   1 F= -.43625182E+03 E0= -.43625182E+03  d E =-.555576E-20  mag=    -0.0000
```

```
* Integrated atomic properties
# Integrable properties 1 to 4
# Id   cp   ncp   Name  Z   mult     Volume            Pop             Lap          electrons
  1    1    1      B    5   --   1.25421760E+01  2.68083811E+00  6.57455833E-02  6.87083835E-01
  2    2    2      B    5   --   1.21577354E+01  2.66171271E+00  3.76012766E-02  6.72808962E-01
  3    3    1      B    5   --   1.25421718E+01  2.68083804E+00  6.57455011E-02  6.87083904E-01
  4    4    2      B    5   --   1.21577419E+01  2.66171294E+00  3.76012612E-02  6.72808837E-01
  5    5    2      B    5   --   1.21577234E+01  2.66171199E+00  3.76014211E-02  6.72808488E-01
  6    6    1      B    5   --   1.25421759E+01  2.68083823E+00  6.57455265E-02  6.87083793E-01
  7    7    2      B    5   --   1.21577104E+01  2.66171145E+00  3.76014308E-02  6.72807654E-01
  8    8    1      B    5   --   1.25421654E+01  2.68083749E+00  6.57456096E-02  6.87083356E-01
  9    9    3      O    8   --   1.13169397E+02  9.49152699E+00  2.69056109E-03  7.49203748E+00
  10   10   4      O    8   --   1.04131736E+02  9.48717780E+00  1.32506691E-02  7.49943845E+00
  11   11   3      O    8   --   1.13169396E+02  9.49152712E+00  2.69076935E-03  7.49203706E+00
  12   12   4      O    8   --   1.04131722E+02  9.48717836E+00  1.32511682E-02  7.49943856E+00
  13   13   4      O    8   --   1.04131733E+02  9.48717839E+00  1.32517437E-02  7.49943879E+00
  14   14   3      O    8   --   1.13169388E+02  9.49152659E+00  2.69049604E-03  7.49203700E+00
  15   15   4      O    8   --   1.04131730E+02  9.48717865E+00  1.32514290E-02  7.49943919E+00
  16   16   3      O    8   --   1.13169425E+02  9.49152622E+00  2.69097323E-03  7.49203691E+00
  17   17   5      O    8   --   1.15233045E+02  9.43824436E+00 -4.89666382E-02  7.47658359E+00
  18   18   6      O    8   --   1.09231265E+02  9.55039793E+00  6.35225645E-02  7.51715373E+00
  19   19   5      O    8   --   1.15233050E+02  9.43824295E+00 -4.89652925E-02  7.47658280E+00
  20   20   6      O    8   --   1.09231269E+02  9.55039910E+00  6.35223846E-02  7.51715458E+00
  21   21   6      O    8   --   1.09231251E+02  9.55039853E+00  6.35224701E-02  7.51715416E+00
  22   22   5      O    8   --   1.15233032E+02  9.43824351E+00 -4.89652531E-02  7.47658304E+00
  23   23   6      O    8   --   1.09231254E+02  9.55039849E+00  6.35230733E-02  7.51715410E+00
  24   24   5      O    8   --   1.15233015E+02  9.43824431E+00 -4.89656969E-02  7.47658326E+00
  25   25   7      O    8   --   1.37221994E+02  9.59162228E+00 -7.29335318E-02  7.59011105E+00
  26   26   8      O    8   --   1.09730229E+02  9.50097396E+00 -3.96299266E-03  7.51697549E+00
  27   27   7      O    8   --   1.37221954E+02  9.59162201E+00 -7.29340879E-02  7.59011087E+00
  28   28   8      O    8   --   1.09730226E+02  9.50097423E+00 -3.96343037E-03  7.51697571E+00
  29   29   8      O    8   --   1.09730245E+02  9.50097366E+00 -3.96270340E-03  7.51697543E+00
  30   30   7      O    8   --   1.37221979E+02  9.59162185E+00 -7.29350916E-02  7.59011041E+00
  31   31   8      O    8   --   1.09730244E+02  9.50097420E+00 -3.96339825E-03  7.51697595E+00
  32   32   7      O    8   --   1.37221975E+02  9.59162172E+00 -7.29354975E-02  7.59011063E+00
  33   33   9      K    19  --   1.33938300E+02  1.72459342E+01  2.26883035E-02  8.13014729E+00
  34   34   10     K    19  --   1.32593686E+02  1.93097200E+01  1.03224670E-01  8.14324122E+00
  35   35   9      K    19  --   1.33938304E+02  1.72459368E+01  2.26890504E-02  8.13014715E+00
  36   36   10     K    19  --   1.32593612E+02  1.93097235E+01  1.03223997E-01  8.14324086E+00
  37   37   10     K    19  --   1.32593698E+02  1.93097215E+01  1.03225897E-01  8.14324148E+00
  38   38   9      K    19  --   1.33938305E+02  1.72459245E+01  2.26899051E-02  8.13014735E+00
  39   39   10     K    19  --   1.32593663E+02  1.93097170E+01  1.03225819E-01  8.14324123E+00
  40   40   9      K    19  --   1.33938309E+02  1.72459243E+01  2.26899915E-02  8.13014720E+00
  41   41   11     K    19  --   1.34576429E+02  1.86282079E+01 -2.15317552E-01  8.12679975E+00
  42   42   11     K    19  --   1.34576432E+02  1.86282053E+01 -2.15317340E-01  8.12679944E+00
  43   43   11     K    19  --   1.34576461E+02  1.86282104E+01 -2.15316810E-01  8.12679948E+00
  44   44   11     K    19  --   1.34576396E+02  1.86282078E+01 -2.15316781E-01  8.12679916E+00
  45   45   12     Cr   24  --   5.48288940E+01  2.10374467E+01  3.24542827E-02  1.21476179E+01
  46   46   12     Cr   24  --   5.48289377E+01  2.10374540E+01  3.24550452E-02  1.21476163E+01
  47   47   12     Cr   24  --   5.48289135E+01  2.10374462E+01  3.24543533E-02  1.21476201E+01
  48   48   12     Cr   24  --   5.48289047E+01  2.10374517E+01  3.24548697E-02  1.21476163E+01
------------------------------------------------------------------------------------------------
  Sum                            4.67741940E+03  5.54495206E+02 -8.15644080E-12  3.31999989E+02
```

The error bar is the root of the sum of the squares of the two changes in each element's mean. It covers the settings and the choice between these two functionals, and not the choice of how to divide space.

| Element | First run (e) | Lighter settings (e) | HSE06 (e) | ± |
| --- | --- | --- | --- | --- |
| K | +0.861 | +0.862 | +0.867 | 0.004 |
| Cr | +1.861 | +1.857 | +1.852 | 0.006 |
| B | +2.345 | +2.333 | +2.320 | 0.017 |
| O | -1.522 | -1.518 | -1.515 | 0.005 |

Hirshfeld's rule divides space otherwise. It shares the density at each point among the atoms in proportion to their free, neutral densities, and usually gives smaller charges. Here it was applied to the smooth valence density of the first run.

```
* Integrated atomic properties
# Integrable properties 1 to 4
# Id   cp   ncp   Name  Z   mult     Volume            Pop             Lap          electrons
  1    1    1      B    5   --   7.26575380E+01  4.84343596E+00  3.96427904E+00  2.87914203E+00
  2    2    2      B    5   --   7.07185367E+01  4.79626354E+00  3.91547604E+00  2.83709423E+00
  3    3    1      B    5   --   7.26575380E+01  4.84343473E+00  3.96428163E+00  2.87914949E+00
  4    4    2      B    5   --   7.07185367E+01  4.79626421E+00  3.91548493E+00  2.83708269E+00
  5    5    2      B    5   --   7.07185367E+01  4.79626259E+00  3.91547171E+00  2.83709367E+00
  6    6    1      B    5   --   7.26575380E+01  4.84342780E+00  3.96430299E+00  2.87913332E+00
  7    7    2      B    5   --   7.07185367E+01  4.79626537E+00  3.91548602E+00  2.83708140E+00
  8    8    1      B    5   --   7.26575380E+01  4.84343855E+00  3.96426533E+00  2.87915448E+00
  9    9    3      O    8   --   6.25875000E+01  8.34739283E+00 -2.55068850E+00  6.34557149E+00
  10   10   4      O    8   --   5.80214633E+01  8.32092767E+00 -2.67895599E+00  6.30192579E+00
  11   11   3      O    8   --   6.25875000E+01  8.34739853E+00 -2.55069238E+00  6.34557782E+00
  12   12   4      O    8   --   5.80214633E+01  8.32093933E+00 -2.67895945E+00  6.30192416E+00
  13   13   4      O    8   --   5.80214633E+01  8.32092082E+00 -2.67895599E+00  6.30192314E+00
  14   14   3      O    8   --   6.25875000E+01  8.34740914E+00 -2.55069611E+00  6.34557493E+00
  15   15   4      O    8   --   5.80214633E+01  8.32093575E+00 -2.67895618E+00  6.30192254E+00
  16   16   3      O    8   --   6.25875000E+01  8.34739212E+00 -2.55068985E+00  6.34557782E+00
  17   17   5      O    8   --   6.38285031E+01  8.45212031E+00 -2.54453248E+00  6.33336565E+00
  18   18   6      O    8   --   6.23130908E+01  8.39534290E+00 -2.60874919E+00  6.32400605E+00
  19   19   5      O    8   --   6.38285031E+01  8.45210047E+00 -2.54452962E+00  6.33336872E+00
  20   20   6      O    8   --   6.23130908E+01  8.39535912E+00 -2.60875115E+00  6.32400325E+00
  21   21   6      O    8   --   6.23130908E+01  8.39534541E+00 -2.60874939E+00  6.32400559E+00
  22   22   5      O    8   --   6.38285031E+01  8.45211682E+00 -2.54453378E+00  6.33336218E+00
  23   23   6      O    8   --   6.23130908E+01  8.39535010E+00 -2.60874615E+00  6.32399862E+00
  24   24   5      O    8   --   6.38285031E+01  8.45212704E+00 -2.54454084E+00  6.33337180E+00
  25   25   7      O    8   --   7.09878609E+01  8.54928077E+00 -2.51608843E+00  6.38340559E+00
  26   26   8      O    8   --   6.07771308E+01  8.33776539E+00 -2.57011596E+00  6.33549598E+00
  27   27   7      O    8   --   7.09878609E+01  8.54927968E+00 -2.51609383E+00  6.38341231E+00
  28   28   8      O    8   --   6.07771308E+01  8.33775831E+00 -2.57010311E+00  6.33548417E+00
  29   29   8      O    8   --   6.07771308E+01  8.33775553E+00 -2.57011298E+00  6.33549443E+00
  30   30   7      O    8   --   7.09878609E+01  8.54930364E+00 -2.51609748E+00  6.38341020E+00
  31   31   8      O    8   --   6.07771308E+01  8.33776044E+00 -2.57010350E+00  6.33548664E+00
  32   32   7      O    8   --   7.09878609E+01  8.54928241E+00 -2.51609404E+00  6.38341467E+00
  33   33   9      K    19  --   1.82252278E+02  1.85335750E+01  1.62347087E+00  8.64028312E+00
  34   34   10     K    19  --   1.77688429E+02  1.82659888E+01  1.54676567E+00  8.63470234E+00
  35   35   9      K    19  --   1.82252278E+02  1.85335782E+01  1.62347499E+00  8.64026269E+00
  36   36   10     K    19  --   1.77688429E+02  1.82659859E+01  1.54676341E+00  8.63470197E+00
  37   37   10     K    19  --   1.77688429E+02  1.82659829E+01  1.54675893E+00  8.63471225E+00
  38   38   9      K    19  --   1.82252278E+02  1.85335763E+01  1.62347298E+00  8.64027274E+00
  39   39   10     K    19  --   1.77688429E+02  1.82659860E+01  1.54676608E+00  8.63469481E+00
  40   40   9      K    19  --   1.82252278E+02  1.85335770E+01  1.62347317E+00  8.64027175E+00
  41   41   11     K    19  --   1.77294054E+02  1.86750924E+01  1.61490522E+00  8.63569766E+00
  42   42   11     K    19  --   1.77294054E+02  1.86751001E+01  1.61491559E+00  8.63566966E+00
  43   43   11     K    19  --   1.77294054E+02  1.86751019E+01  1.61491809E+00  8.63566574E+00
  44   44   11     K    19  --   1.77294054E+02  1.86750898E+01  1.61490336E+00  8.63569746E+00
  45   45   12     Cr   24  --   1.10228463E+02  2.26276575E+01  2.80422603E+00  1.33493297E+01
  46   46   12     Cr   24  --   1.10228463E+02  2.26276430E+01  2.80422806E+00  1.33493385E+01
  47   47   12     Cr   24  --   1.10228463E+02  2.26276446E+01  2.80422235E+00  1.33493422E+01
  48   48   12     Cr   24  --   1.10228463E+02  2.26276555E+01  2.80422392E+00  1.33493329E+01
------------------------------------------------------------------------------------------------
  Sum                            4.67741940E+03  5.52579392E+02  1.41001433E-10  3.31999990E+02
```

critic2 took 23.5 s, reading the grids included, with 16 threads (AMD EPYC).

| Element | Valence | Mean N | Hirshfeld charge (e) | Bader charge (e) |
| --- | --- | --- | --- | --- |
| K | 9 | 8.637 | +0.363 | +0.861 |
| Cr | 14 | 13.349 | +0.651 | +1.861 |
| B | 3 | 2.858 | +0.142 | +2.345 |
| O | 6 | 6.337 | -0.337 | -1.522 |

The nominal charges are oxidation states that were assumed with the composition, and not calculated, so they need not be this structure's. Against them the mean Bader charges are K +0.86 for +1 (86%), Cr +1.86 for +3 (62%), B +2.34 for +3 (78%) and O -1.52 for -2 (76%).

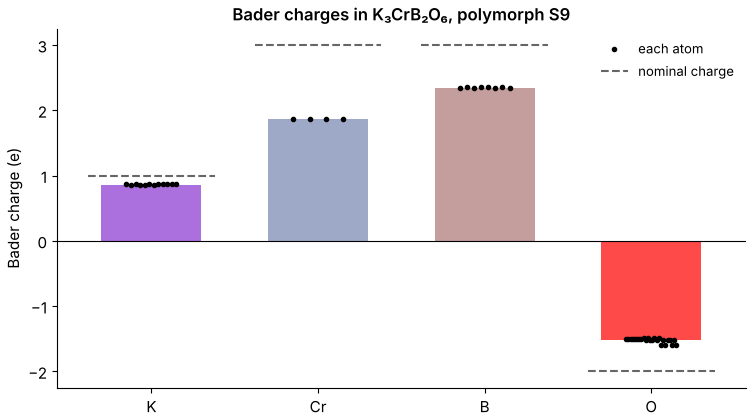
The Bader charge of each atom (dots) and each element's mean (bars), with the assumed nominal charges (dashed).

Neighbours are pairs with no third atom in the sphere that they span, and within 1.2 times either atom's nearest distance, with each distance scaled by the two covalent radii. A contact with under a fifth of the density of the densest one between the same elements is left out, as is one whose line dips twice. Along each pair's straight line the density of all electrons was interpolated, and its least value found. That lies close to the bond critical point of an unbent bond. It is low where closed shells touch, and higher where electrons are shared. Its place divides the distance into two radii.

| Pair | Distance (Å) | In the cell | Least density (e/Å³) | First radius (Å) | Second radius (Å) |
| --- | --- | --- | --- | --- | --- |
| B1–O5 | 1.325 | 4 | 1.623 | 0.44 | 0.89 |
| B2–O6 | 1.362 | 4 | 1.471 | 0.45 | 0.91 |
| B2–O4 | 1.364 | 4 | 1.469 | 0.45 | 0.91 |
| B2–O2 | 1.403 | 4 | 1.324 | 0.46 | 0.94 |
| B1–O3 | 1.405 | 4 | 1.316 | 0.46 | 0.94 |
| B1–O1 | 1.418 | 4 | 1.274 | 0.47 | 0.95 |
| Cr–O3 | 1.941 | 4 | 0.698 | 0.95 | 0.99 |
| Cr–O1 | 1.961 | 4 | 0.661 | 0.96 | 1.00 |
| Cr–O6 | 2.007 | 4 | 0.575 | 0.96 | 1.04 |
| Cr–O4 | 2.010 | 4 | 0.572 | 0.96 | 1.05 |
| Cr–O2 | 2.065 | 4 | 0.477 | 0.99 | 1.07 |
| Cr–O2 | 2.092 | 4 | 0.443 | 1.00 | 1.09 |
| Cr–B1 | 2.353 | 4 | 0.365 | 1.15 | 1.20 |
| Cr–B2 | 2.380 | 4 | 0.321 | 1.17 | 1.21 |
| Cr–B2 | 2.396 | 4 | 0.321 | 1.17 | 1.22 |
| K2–O6 | 2.575 | 4 | 0.159 | 1.31 | 1.26 |
| K1–O5 | 2.605 | 4 | 0.143 | 1.33 | 1.28 |
| K3–O1 | 2.656 | 4 | 0.129 | 1.35 | 1.30 |
| K2–O6 | 2.659 | 4 | 0.135 | 1.36 | 1.30 |
| K2–O5 | 2.684 | 4 | 0.137 | 1.34 | 1.34 |
| K2–O4 | 2.719 | 4 | 0.118 | 1.39 | 1.33 |
| K2–O1 | 2.733 | 4 | 0.113 | 1.39 | 1.34 |
| K1–O6 | 2.747 | 4 | 0.107 | 1.40 | 1.35 |
| K3–O3 | 2.749 | 4 | 0.115 | 1.37 | 1.37 |
| K1–O5 | 2.788 | 4 | 0.108 | 1.39 | 1.39 |
| K1–O3 | 2.795 | 4 | 0.095 | 1.43 | 1.37 |
| K1–O4 | 2.819 | 4 | 0.098 | 1.41 | 1.41 |
| K3–O2 | 2.868 | 4 | 0.082 | 1.46 | 1.41 |
| K1–O2 | 2.891 | 4 | 0.077 | 1.47 | 1.42 |
| K3–O4 | 2.924 | 4 | 0.069 | 1.49 | 1.43 |
| K3–O1 | 2.926 | 4 | 0.081 | 1.46 | 1.46 |
| K1–O3 | 3.000 | 4 | 0.065 | 1.50 | 1.50 |
| K2–O1 | 3.030 | 4 | 0.068 | 1.51 | 1.51 |
| K2–B1 | 2.967 | 4 | 0.093 | 1.45 | 1.51 |
| K3–B1 | 3.062 | 4 | 0.073 | 1.50 | 1.56 |
| K3–B1 | 3.100 | 4 | 0.061 | 1.55 | 1.55 |
| K1–Cr | 3.292 | 4 | 0.056 | 1.58 | 1.71 |
| K1–K2 | 3.583 | 4 | 0.019 | 1.79 | 1.79 |
| K1–K2 | 3.654 | 4 | 0.023 | 1.83 | 1.83 |
| K3–K3 | 3.665 | 4 | 0.018 | 1.83 | 1.83 |
| K1–K2 | 3.667 | 4 | 0.018 | 1.83 | 1.83 |
| K2–K3 | 3.756 | 4 | 0.018 | 1.88 | 1.88 |
| K2–K3 | 3.874 | 4 | 0.017 | 1.94 | 1.94 |
| K1–K3 | 4.037 | 4 | 0.013 | 2.06 | 1.98 |

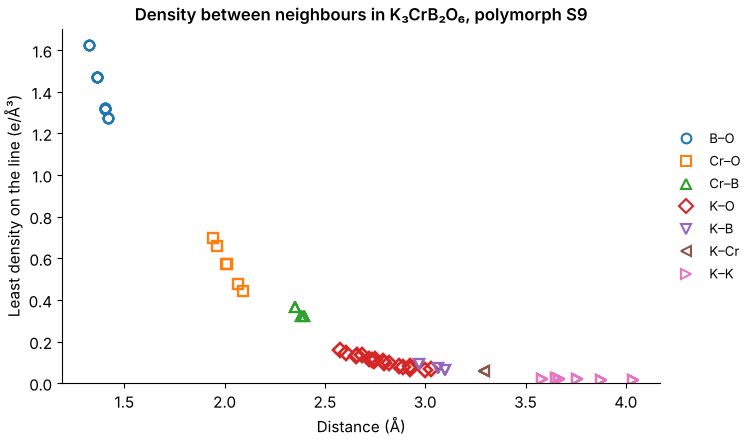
The least electron density on the straight line between each pair of neighbours, against their distance.

This is the density in e/Å³ along the densest contact of each pair of elements, against the share of the way from the first atom to the second.

| Share | B–O, 1.32 Å | Cr–O, 1.94 Å | Cr–B, 2.35 Å | K–O, 2.57 Å | K–B, 2.97 Å | K–Cr, 3.29 Å | K–K, 3.65 Å |
| --- | --- | --- | --- | --- | --- | --- | --- |
| 0.15 | 13.4 | 16.6 | 15.7 | 5.27 | 4.32 | 3.87 | 3.35 |
| 0.20 | 4.88 | 11.5 | 8.82 | 3.69 | 2.88 | 2.26 | 1.64 |
| 0.25 | 2.36 | 6.76 | 4.09 | 2.4 | 1.55 | 1.05 | 0.665 |
| 0.30 | 1.7 | 3.53 | 1.82 | 1.35 | 0.742 | 0.454 | 0.254 |
| 0.35 | 1.64 | 1.83 | 0.879 | 0.714 | 0.345 | 0.194 | 0.0993 |
| 0.40 | 1.78 | 1.05 | 0.51 | 0.375 | 0.171 | 0.0937 | 0.0448 |
| 0.45 | 2.04 | 0.75 | 0.385 | 0.215 | 0.106 | 0.0607 | 0.0271 |
| 0.50 | 2.37 | 0.703 | 0.366 | 0.161 | 0.0939 | 0.0575 | 0.0231 |
| 0.55 | 2.8 | 0.817 | 0.394 | 0.178 | 0.112 | 0.0709 | 0.0272 |
| 0.60 | 3.35 | 1.08 | 0.451 | 0.265 | 0.155 | 0.102 | 0.0448 |
| 0.65 | 4.05 | 1.54 | 0.529 | 0.451 | 0.225 | 0.169 | 0.0987 |
| 0.70 | 4.91 | 2.24 | 0.62 | 0.82 | 0.324 | 0.345 | 0.252 |
| 0.75 | 5.91 | 3.3 | 0.713 | 1.53 | 0.452 | 0.893 | 0.662 |
| 0.80 | 7.3 | 4.78 | 0.862 | 2.81 | 0.592 | 2.68 | 1.64 |
| 0.85 | 12.6 | 6.65 | 1.61 | 4.89 | 0.832 | 8.05 | 3.35 |

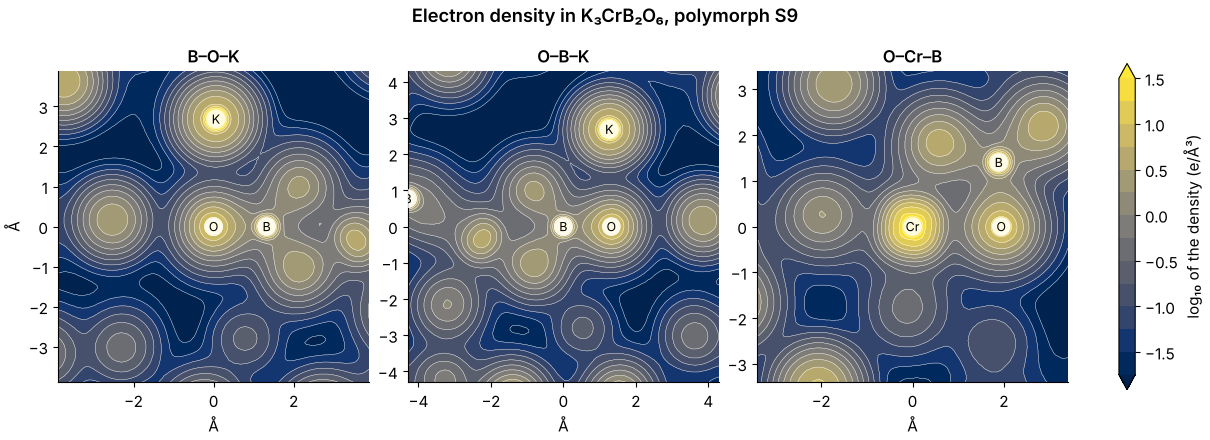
The density of all electrons in planes through B–O–K, O–B–K and O–Cr–B, with contours a quarter of a decade apart. Atoms within 0.35 Å of a plane are labelled.

The electron localisation function, ELF, is near 1 where electrons pair, 0.5 in a uniform gas, and near 0 between closed shells. It was found from the smooth valence orbitals, as the mean of the two spins', on a grid of 40×48×90 points, so it is only qualitative near a nucleus, and means nothing inside the cores. These are its values along the same lines.

| Share | B–O | Cr–O | Cr–B | K–O | K–B | K–Cr | K–K |
| --- | --- | --- | --- | --- | --- | --- | --- |
| 0.25 | 0.48 | 0.66 | 0.68 | 0.87 | 0.86 | 0.84 | 0.81 |
| 0.30 | 0.67 | 0.56 | 0.46 | 0.85 | 0.79 | 0.71 | 0.57 |
| 0.35 | 0.79 | 0.37 | 0.21 | 0.75 | 0.50 | 0.33 | 0.19 |
| 0.40 | 0.85 | 0.19 | 0.10 | 0.43 | 0.14 | 0.06 | 0.03 |
| 0.45 | 0.87 | 0.13 | 0.08 | 0.12 | 0.03 | 0.02 | 0.01 |
| 0.50 | 0.87 | 0.24 | 0.10 | 0.04 | 0.03 | 0.02 | 0.01 |
| 0.55 | 0.87 | 0.49 | 0.13 | 0.08 | 0.05 | 0.04 | 0.01 |
| 0.60 | 0.84 | 0.73 | 0.18 | 0.34 | 0.10 | 0.06 | 0.03 |
| 0.65 | 0.80 | 0.82 | 0.23 | 0.67 | 0.16 | 0.11 | 0.17 |
| 0.70 | 0.73 | 0.84 | 0.28 | 0.81 | 0.23 | 0.20 | 0.55 |
| 0.75 | 0.62 | 0.81 | 0.29 | 0.86 | 0.28 | 0.38 | 0.80 |

| Pair | Mean ELF where the density is least |
| --- | --- |
| B–O | 0.73 |
| Cr–O | 0.15 |
| Cr–B | 0.09 |
| K–O | 0.03 |
| K–B | 0.02 |
| K–Cr | 0.02 |
| K–K | 0.01 |

Only the outer shell of B counts in this ELF, which raises it beside that element even where a bond is ionic. A high value there doesn't show covalent bonding.

Its maxima above 0.6 that lie over 0.45 Å from every nucleus mark bonding pairs, lone pairs, or the closed outer shell of an anion or a cation. One this close to a heavy atom can lie inside its core. In a void with almost no density the function is unreliable. Those over 0.5 Å beyond the nearest atom's covalent radius aren't listed. This is the highest beside each site.

| Nearest site | ELF | Fractional position | Distance (Å) | Next nearest | Its distance (Å) |
| --- | --- | --- | --- | --- | --- |
| O4 | 0.88 | 0.300 0.438 0.578 | 0.62 | B2 | 1.81 |
| O6 | 0.88 | 0.100 0.854 0.333 | 0.64 | B2 | 1.86 |
| O1 | 0.88 | 0.500 0.667 0.900 | 0.64 | B1 | 1.84 |
| K1 | 0.88 | 0.575 0.417 0.144 | 0.66 | O5 | 2.31 |
| O5 | 0.88 | 0.700 0.646 0.167 | 0.62 | B1 | 1.73 |
| K2 | 0.88 | 0.500 0.417 0.678 | 0.67 | O6 | 2.20 |
| O3 | 0.88 | 0.525 0.042 0.144 | 0.55 | B1 | 1.81 |
| K3 | 0.88 | 0.300 0.917 0.067 | 0.69 | O3 | 2.36 |
| B2 | 0.88 | 0.150 0.417 0.067 | 0.68 | O4 | 0.69 |
| O2 | 0.87 | 0.600 0.229 0.967 | 0.65 | B2 | 0.76 |
| B1 | 0.87 | 0.825 0.875 0.122 | 0.69 | O1 | 0.74 |
| Cr | 0.78 | 0.675 0.896 0.589 | 0.49 | O3 | 1.63 |

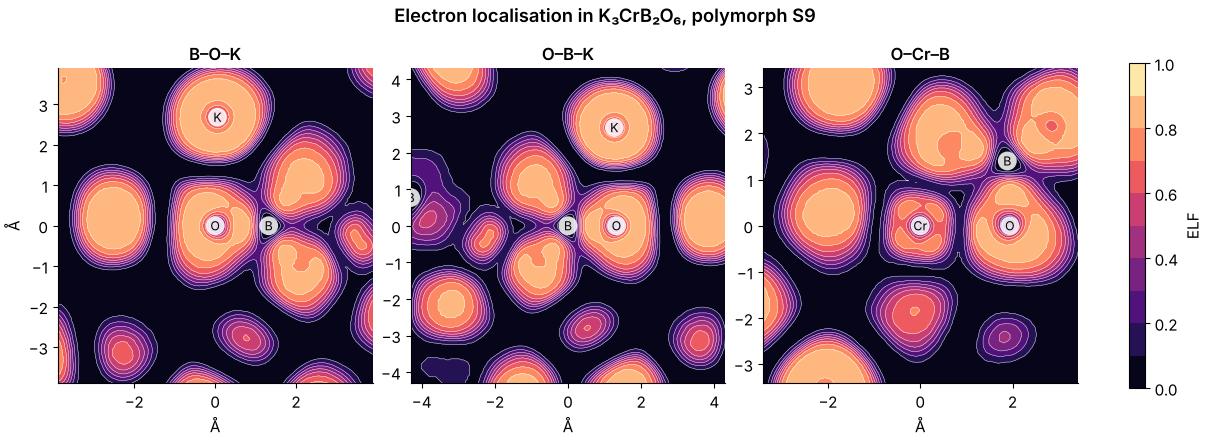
The electron localisation function of the valence electrons in planes through B–O–K, O–B–K and O–Cr–B. Atoms within 0.35 Å of a plane are labelled, and values inside their cores mean nothing. Any specks or ragged edges where the density is low are numerical noise.

VASP averages an electron's electrostatic energy in the smooth density over a small sphere round each nucleus. Between atoms of one element, a lower energy tends to bind the core electrons more tightly. It isn't a core level, which also feels exchange and correlation, and the true shape of the atom's own shells inside its sphere. So calculated core levels can split by more or less. These are VASP's values in eV, with the atoms in order of atomic number.

```
 average (electrostatic) potential at core
       1 -29.7664       2 -30.6097       3 -29.7660       4 -30.6103       5 -30.6096
       6 -29.7666       7 -30.6103       8 -29.7659       9-120.2090      10-120.8878
      11-120.2087      12-120.8884      13-120.8877      14-120.2092      15-120.8884
      16-120.2085      17-120.1428      18-120.5965      19-120.1422      20-120.5971
      21-120.5965      22-120.1430      23-120.5971      24-120.1426      25-119.3513
      26-120.6473      27-119.3510      28-120.6476      29-120.6471      30-119.3516
      31-120.6476      32-119.3509      33 -82.1330      34 -82.2538      35 -82.1335
      36 -82.2539      37 -82.2537      38 -82.1332      39 -82.2540      40 -82.1333
      41 -82.3386      42 -82.3393      43 -82.3394      44 -82.3386      45-100.0854
      46-100.0848      47-100.0847      48-100.0853
```

| Site | Energy at the core (eV) | Below the element's mean (eV) | Madelung potential of the Bader charges (V) | Of the nominal charges (V) |
| --- | --- | --- | --- | --- |
| K1 | -82.133 | -0.11 | -9.03 | -11.03 |
| K2 | -82.254 | +0.01 | -8.12 | -10.32 |
| K3 | -82.339 | +0.10 | -8.14 | -9.80 |
| Cr | -100.085 | 0.00 | -20.18 | -29.98 |
| B1 | -29.766 | -0.42 | -33.15 | -42.79 |
| B2 | -30.610 | +0.42 | -31.95 | -40.03 |
| O1 | -120.209 | -0.10 | +20.42 | +27.51 |
| O2 | -120.888 | +0.58 | +21.90 | +30.84 |
| O3 | -120.143 | -0.16 | +20.32 | +27.66 |
| O4 | -120.597 | +0.29 | +21.78 | +29.15 |
| O5 | -119.351 | -0.95 | +20.38 | +25.06 |
| O6 | -120.647 | +0.34 | +21.81 | +29.12 |

The Madelung potentials are Ewald sums over point charges at the other nuclei. A higher one binds electrons more tightly, but it leaves out the atom's own charge and the shapes of its neighbours, so it need not follow small shifts. Their energy, E = ½ Σ qV, is -16.86 eV per atom with the Bader charges and -29.51 with the nominal ones.

## Thermal expansion and heat capacity of polymorph S9

The phonons here are calculated in the learned interatomic potential that was used for the structure search.

A harmonic crystal doesn't expand. A real one does because its frequencies change with strain, so that straining it can lower the phonons' free energy at the cost of some elastic energy. Two routes are taken. The first expands to first order about the static structure, which gives every direction. The second finds the least of the free energy over several volumes, which also gives the bulk modulus against temperature, but it keeps the static shape of the cell at each volume. Neither includes the change of frequency that the phonons' own amplitudes bring.

### Polymorph S9

The structure (P2_12_12_1, 48 atoms) was taken from DFT and relaxed again in the learned potential, since phonons need a structure at rest in the forces that are used. Its volume went from 14.440 to 14.579 Å³ per atom, a change of 1.0%, and the furthest that an atom moved within the cell was 0.062 Å. The conventional cell is then a = 6.318, b = 7.552 and c = 14.668 Å, with α = 90.0°, β = 90.0° and γ = 90.0°.

The force constants come from moving each of the 48 atoms of the primitive cell by ±0.02 Å along three axes, in a supercell of 2976 atoms. On a mesh of 10×8×4 wave vectors, which avoids Γ, the frequencies reach 44.19 THz and average 13.42 THz. The lowest is 0.31 THz, so none is imaginary.

The mesh's modes are spread as follows, per atom of the crystal. Each mode is divided among the elements by their shares of its kinetic energy.

| Frequency (THz) | All | B | O | K | Cr |
| --- | --- | --- | --- | --- | --- |
| 0.00 to 1.47 | 0.0479 | 0.0029 | 0.0150 | 0.0226 | 0.0074 |
| 1.47 to 2.95 | 0.2812 | 0.0123 | 0.0741 | 0.1707 | 0.0241 |
| 2.95 to 4.42 | 0.4254 | 0.0128 | 0.0938 | 0.2944 | 0.0245 |
| 4.42 to 5.89 | 0.3780 | 0.0132 | 0.1566 | 0.1886 | 0.0196 |
| 5.89 to 7.37 | 0.2452 | 0.0141 | 0.1511 | 0.0568 | 0.0231 |
| 7.37 to 8.84 | 0.2056 | 0.0138 | 0.1571 | 0.0134 | 0.0212 |
| 8.84 to 10.31 | 0.0266 | 0.0049 | 0.0201 | 0.0009 | 0.0006 |
| 10.31 to 11.78 | 0.0939 | 0.0145 | 0.0708 | 0.0010 | 0.0076 |
| 11.78 to 13.26 | 0.1919 | 0.0141 | 0.1208 | 0.0006 | 0.0565 |
| 13.26 to 14.73 | 0.1043 | 0.0089 | 0.0385 | 0.0004 | 0.0565 |
| 17.68 to 19.15 | 0.1673 | 0.0052 | 0.1581 | 0.0001 | 0.0039 |
| 19.15 to 20.62 | 0.0999 | 0.0066 | 0.0912 | 0.0001 | 0.0020 |
| 20.62 to 22.10 | 0.0833 | 0.0186 | 0.0639 | 0.0001 | 0.0008 |
| 22.10 to 23.57 | 0.1495 | 0.1132 | 0.0354 | 0.0002 | 0.0007 |
| 26.52 to 27.99 | 0.1667 | 0.0036 | 0.1629 | 0.0001 | 0.0001 |
| 32.41 to 33.88 | 0.0833 | 0.0588 | 0.0240 | 0.0000 | 0.0004 |
| 35.35 to 36.83 | 0.0577 | 0.0413 | 0.0160 | 0.0000 | 0.0003 |
| 36.83 to 38.30 | 0.0257 | 0.0181 | 0.0073 | 0.0000 | 0.0002 |
| 41.25 to 42.72 | 0.0833 | 0.0627 | 0.0203 | 0.0000 | 0.0003 |
| 42.72 to 44.19 | 0.0833 | 0.0604 | 0.0228 | 0.0000 | 0.0001 |

#### Heat capacity and entropy

With x = hν/kT, a mode adds k·x²eˣ/(eˣ − 1)² to the heat capacity, k[x/(eˣ − 1) − ln(1 − e⁻ˣ)] to the entropy, and hν/2 + kT ln(1 − e⁻ˣ) to the free energy. These are averaged over the mesh, and given per atom. The mean square frequency is 315.26 THz², which corresponds to a Debye temperature of (h/k)·√(5⟨ν²⟩/3) = 1100 K.

| T (K) | Free energy (meV) | Energy (meV) | Entropy (k) | Cv (k) | Cv (J/(g K)) |
| --- | --- | --- | --- | --- | --- |
| 0 | 83.23 | 83.23 | 0.0000 | 0.0000 | 0.0000 |
| 30 | 83.18 | 83.37 | 0.0747 | 0.1917 | 0.0667 |
| 40 | 83.08 | 83.60 | 0.1497 | 0.3394 | 0.1180 |
| 50 | 82.91 | 83.96 | 0.2419 | 0.4921 | 0.1711 |
| 75 | 82.11 | 85.40 | 0.5082 | 0.8312 | 0.2890 |
| 100 | 80.72 | 87.48 | 0.7847 | 1.0920 | 0.3798 |
| 125 | 78.74 | 90.06 | 1.0511 | 1.2956 | 0.4506 |
| 150 | 76.20 | 93.04 | 1.3025 | 1.4620 | 0.5084 |
| 200 | 69.58 | 99.93 | 1.7611 | 1.7262 | 0.6003 |
| 250 | 61.10 | 107.83 | 2.1692 | 1.9316 | 0.6717 |
| 300 | 50.95 | 116.52 | 2.5364 | 2.0963 | 0.7290 |
| 350 | 39.29 | 125.85 | 2.8700 | 2.2304 | 0.7756 |
| 400 | 26.26 | 135.70 | 3.1753 | 2.3404 | 0.8139 |
| 450 | 11.96 | 145.99 | 3.4563 | 2.4310 | 0.8454 |
| 500 | −3.50 | 156.63 | 3.7165 | 2.5061 | 0.8715 |
| 600 | −37.59 | 178.75 | 4.1841 | 2.6209 | 0.9115 |
| 700 | −75.45 | 201.71 | 4.5946 | 2.7023 | 0.9397 |
| 800 | −116.64 | 225.26 | 4.9595 | 2.7612 | 0.9602 |
| 900 | −160.82 | 249.25 | 5.2874 | 2.8050 | 0.9754 |
| 1000 | −207.68 | 273.57 | 5.5847 | 2.8381 | 0.9870 |

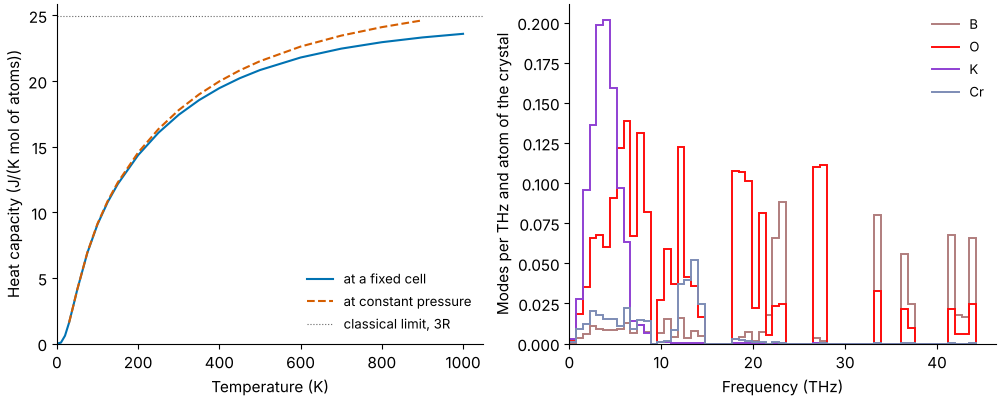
The lattice's heat capacity in S9 (left), and the density of the phonons from which it comes, divided among the elements by their shares of each mode's kinetic energy (right). The curve at constant pressure ends before the strain from warming passes 1.7% in the mean or 3% in one direction.

#### Stiffness

The cell was strained by ±0.6% in each of the six Voigt directions, with shears as engineering strains, and its atoms were relaxed each time. x, y and z are the Cartesian axes in which the conventional cell's unit vectors are a = (1.000, 0.000, 0.000), b = (0.000, 1.000, 0.000), c = (0.000, 0.000, 1.000). Stresses are in GPa, and positive in tension.

| Strain | xx | yy | zz | yz | xz | xy | Energy (meV/atom) | Largest shift (Å) |
| --- | --- | --- | --- | --- | --- | --- | --- | --- |
| +xx | 0.280 | 0.163 | 0.154 | 0.000 | 0.000 | 0.000 | 0.080 | 0.014 |
| −xx | −0.284 | −0.169 | −0.160 | 0.000 | 0.000 | 0.000 | 0.078 | 0.014 |
| +yy | 0.160 | 0.424 | 0.229 | 0.000 | 0.000 | 0.000 | 0.117 | 0.015 |
| −yy | −0.173 | −0.455 | −0.243 | 0.000 | 0.000 | 0.000 | 0.127 | 0.016 |
| +zz | 0.152 | 0.232 | 0.357 | 0.000 | 0.000 | 0.000 | 0.102 | 0.016 |
| −zz | −0.162 | −0.240 | −0.376 | 0.000 | 0.000 | 0.000 | 0.102 | 0.016 |
| +yz | −0.001 | −0.002 | −0.002 | 0.127 | 0.000 | 0.000 | 0.038 | 0.008 |
| −yz | −0.001 | −0.002 | −0.002 | −0.127 | 0.000 | 0.000 | 0.038 | 0.008 |
| +xz | 0.000 | −0.002 | 0.000 | 0.000 | 0.099 | 0.000 | 0.031 | 0.011 |
| −xz | 0.000 | −0.002 | 0.000 | 0.000 | −0.099 | 0.000 | 0.031 | 0.011 |
| +xy | −0.001 | 0.000 | −0.002 | 0.000 | 0.000 | 0.121 | 0.037 | 0.011 |
| −xy | −0.001 | 0.000 | −0.002 | 0.000 | 0.000 | −0.121 | 0.037 | 0.011 |

Each column of the stiffness is the difference between two such stresses over 0.012. So C₁₁ = (0.280 − (−0.284))/0.012 = 47.1 GPa. Making the matrix symmetric and giving it the relaxed structure's symmetry changes no entry by more than 0.1 GPa.

| C (GPa) | xx | yy | zz | yz | xz | xy |
| --- | --- | --- | --- | --- | --- | --- |
| xx | 47.1 | 27.7 | 26.2 | 0.0 | 0.0 | 0.0 |
| yy | 27.7 | 73.2 | 39.4 | 0.0 | 0.0 | 0.0 |
| zz | 26.2 | 39.4 | 61.1 | 0.0 | 0.0 | 0.0 |
| yz | 0.0 | 0.0 | 0.0 | 21.2 | 0.0 | 0.0 |
| xz | 0.0 | 0.0 | 0.0 | 0.0 | 16.6 | 0.0 |
| xy | 0.0 | 0.0 | 0.0 | 0.0 | 0.0 | 20.2 |

Its least eigenvalue is 16.6 GPa, so it resists every strain. Its inverse is the compliance S, and one over the sum of S's upper left nine entries is the static bulk modulus under even pressure, 38.1 GPa.

#### Grüneisen parameters

The force constants were calculated again in each of the twelve strained cells. A mode with eigenvector e and angular frequency ω then has γᵢ = −⟨e|∂D/∂εᵢ|e⟩/(2ω²) = −∂ln ω/∂εᵢ, where D is the dynamical matrix, and its volume parameter is the mean of γ along x, y and z. The optical modes at Γ are these. Each tensor is given the relaxed structure's symmetry, since a supercell can have less. Modes within 0.005 THz share their mean. No separate long-range electric term is added to the phonons, so the splitting of longitudinal from transverse optical modes is missing at Γ and rough near it.

| Mode | THz | Mostly | γ xx | γ yy | γ zz | γ volume |
| --- | --- | --- | --- | --- | --- | --- |
| 4 | 1.25 | K 37% | 1.15 | 1.79 | 0.59 | 1.18 |
| 5 | 1.59 | K 49% | 1.42 | 2.30 | 4.12 | 2.61 |
| 6 | 2.06 | K 94% | 3.72 | 4.79 | 3.49 | 4.00 |
| 7 | 2.09 | K 93% | 2.53 | 4.42 | 3.52 | 3.49 |
| 8 | 2.11 | K 75% | 2.31 | 1.21 | 2.59 | 2.04 |
| 9 | 2.17 | K 63% | 3.85 | 0.79 | 6.51 | 3.72 |
| 10 | 2.20 | K 53% | 0.93 | 2.06 | 1.41 | 1.47 |
| 11 | 2.44 | K 74% | 1.41 | 0.68 | 2.51 | 1.53 |
| 12 | 2.69 | K 57% | 1.07 | 0.54 | 3.50 | 1.70 |
| 13 | 2.73 | K 45% | 0.84 | 1.05 | 0.47 | 0.79 |
| 14 | 2.75 | K 64% | 2.82 | 2.29 | 3.18 | 2.77 |
| 15 | 2.85 | K 48% | 0.86 | 0.50 | 1.22 | 0.86 |
| 16 | 2.96 | K 68% | 2.85 | 3.35 | 2.86 | 3.02 |
| 17 | 2.98 | K 62% | 0.28 | 0.79 | 2.15 | 1.07 |
| 18 | 3.12 | K 45% | 1.16 | 2.51 | 2.18 | 1.95 |
| 19 | 3.14 | K 79% | 1.25 | 1.81 | 1.16 | 1.41 |
| 20 | 3.19 | K 73% | 2.97 | 2.99 | 4.27 | 3.41 |
| 21 | 3.34 | K 51% | 2.10 | −1.01 | 2.67 | 1.25 |
| 22 | 3.42 | K 75% | 1.11 | 2.40 | 2.03 | 1.85 |
| 23 | 3.43 | K 64% | 1.62 | 1.54 | 2.12 | 1.76 |
| 24 | 3.47 | K 68% | 1.45 | 3.07 | 0.53 | 1.68 |
| 25 | 3.54 | K 82% | 0.79 | 1.98 | 1.27 | 1.35 |
| 26 | 3.60 | K 57% | 1.14 | 2.05 | 1.82 | 1.67 |
| 27 | 3.69 | K 83% | 1.20 | 1.31 | 1.82 | 1.44 |
| 28 | 3.82 | K 87% | 1.85 | 1.43 | 1.01 | 1.43 |
| 29 | 3.94 | K 76% | 1.50 | 1.85 | 2.05 | 1.80 |
| 30 | 3.94 | K 64% | 1.50 | 1.85 | 2.05 | 1.80 |
| 31 | 3.99 | K 72% | 1.76 | 2.83 | 1.91 | 2.17 |
| 32 | 4.04 | K 63% | 1.65 | 2.14 | 0.74 | 1.51 |
| 33 | 4.06 | K 65% | 1.98 | 1.74 | 1.62 | 1.78 |
| 34 | 4.09 | K 69% | 2.47 | 1.28 | 0.47 | 1.41 |
| 35 | 4.19 | K 65% | 0.95 | 1.95 | 0.56 | 1.15 |
| 36 | 4.30 | K 82% | 1.85 | 3.01 | 1.07 | 1.98 |
| 37 | 4.37 | K 77% | 1.17 | 0.60 | 0.43 | 0.73 |
| 38 | 4.63 | K 69% | 2.16 | 1.38 | 0.96 | 1.50 |
| 39 | 4.65 | K 67% | 0.99 | 4.72 | 1.26 | 2.32 |
| 40 | 4.68 | K 57% | 1.46 | 0.84 | 1.31 | 1.20 |
| 41 | 4.73 | K 68% | 0.74 | 1.55 | 0.86 | 1.05 |
| 42 | 4.82 | K 62% | 0.82 | 2.62 | 1.09 | 1.51 |
| 43 | 4.96 | K 50% | 1.40 | 2.65 | 1.06 | 1.70 |
| 44 | 5.02 | K 52% | 0.98 | 2.44 | 1.12 | 1.51 |
| 45 | 5.13 | K 50% | 1.40 | 2.91 | 1.30 | 1.87 |
| 46 | 5.28 | K 64% | 1.08 | 1.69 | 1.88 | 1.55 |
| 47 | 5.30 | O 54% | 1.69 | 1.36 | 1.57 | 1.54 |
| 48 | 5.36 | O 49% | 0.92 | 1.85 | 1.15 | 1.31 |
| 49 | 5.43 | O 44% | 0.97 | 1.76 | 1.35 | 1.36 |
| 50 | 5.63 | O 75% | 0.57 | 1.26 | 1.10 | 0.98 |
| 51 | 5.64 | O 51% | 0.55 | 1.03 | 0.91 | 0.83 |
| 52 | 5.66 | O 45% | 1.33 | 2.10 | 1.39 | 1.60 |
| 53 | 5.68 | O 61% | 0.96 | 1.27 | 1.21 | 1.15 |
| 54 | 5.74 | K 61% | 0.82 | 1.32 | 1.23 | 1.12 |
| 55 | 5.85 | O 51% | 0.72 | 0.94 | 0.54 | 0.73 |
| 56 | 5.86 | O 51% | 1.53 | 0.85 | 0.99 | 1.12 |
| 57 | 5.92 | O 66% | 1.19 | 1.30 | 0.47 | 0.99 |
| 58 | 6.01 | O 57% | 0.80 | 0.98 | 1.20 | 1.00 |
| 59 | 6.31 | O 69% | 1.36 | 1.68 | 1.20 | 1.41 |
| 60 | 6.32 | O 68% | 1.36 | 1.68 | 1.20 | 1.41 |
| 61 | 6.66 | O 60% | 0.74 | 0.53 | 1.63 | 0.97 |
| 62 | 6.76 | O 44% | 0.49 | 0.49 | 1.02 | 0.66 |
| 63 | 6.85 | O 58% | 0.42 | 1.16 | 0.97 | 0.85 |
| 64 | 6.86 | O 60% | 0.31 | 0.58 | 0.83 | 0.57 |
| 65 | 7.05 | O 75% | 0.87 | 0.76 | 1.50 | 1.04 |
| 66 | 7.17 | O 89% | −0.08 | 0.92 | 0.58 | 0.47 |
| 67 | 7.25 | O 80% | −0.05 | 1.16 | 0.85 | 0.65 |
| 68 | 7.48 | O 58% | 0.56 | 1.15 | 2.00 | 1.24 |
| 69 | 7.69 | O 85% | 0.97 | 0.67 | −0.03 | 0.54 |
| 70 | 7.72 | O 79% | 0.59 | 1.02 | 0.80 | 0.81 |
| 71 | 7.72 | O 74% | 0.59 | 1.02 | 0.80 | 0.81 |
| 72 | 7.74 | O 77% | −0.04 | 0.81 | 0.83 | 0.53 |
| 73 | 8.17 | O 76% | 0.47 | 0.68 | 0.49 | 0.55 |
| 74 | 8.21 | O 80% | 0.38 | 0.44 | 0.46 | 0.43 |
| 75 | 8.65 | O 74% | 0.60 | 0.17 | 0.80 | 0.52 |
| 76 | 8.70 | O 72% | 0.54 | 0.43 | 0.99 | 0.65 |
| 77 | 10.05 | O 79% | 0.67 | 0.66 | 1.00 | 0.77 |
| 78 | 10.24 | O 73% | 0.73 | 0.86 | 1.34 | 0.98 |
| 79 | 10.61 | O 79% | 0.72 | 0.70 | 0.91 | 0.78 |
| 80 | 10.64 | O 79% | 0.73 | 0.66 | 0.91 | 0.77 |
| 81 | 11.41 | O 65% | 1.62 | 1.05 | 1.01 | 1.23 |
| 82 | 11.44 | O 66% | 1.58 | 1.09 | 1.10 | 1.26 |
| 83 | 12.03 | O 64% | 0.74 | 0.73 | 0.58 | 0.68 |
| 84 | 12.09 | O 64% | 0.72 | 0.73 | 0.53 | 0.66 |
| 85 | 12.18 | O 58% | 0.70 | 0.65 | 0.65 | 0.66 |
| 86 | 12.21 | O 72% | 0.82 | 0.79 | 0.88 | 0.83 |
| 87 | 12.28 | O 93% | 0.86 | 1.12 | 1.23 | 1.07 |
| 88 | 12.31 | O 80% | 0.68 | 0.94 | 0.97 | 0.86 |
| 89 | 12.84 | O 60% | 0.52 | 1.21 | 1.50 | 1.08 |
| 90 | 12.84 | O 60% | 0.52 | 1.21 | 1.50 | 1.08 |
| 91 | 13.14 | Cr 56% | 0.35 | 0.68 | 0.62 | 0.55 |
| 92 | 13.25 | Cr 53% | 0.30 | 0.58 | 0.52 | 0.47 |
| 93 | 13.60 | Cr 58% | 0.58 | 0.52 | 0.42 | 0.51 |
| 94 | 13.89 | Cr 57% | 0.50 | 0.45 | 0.49 | 0.48 |
| 95 | 13.98 | Cr 55% | 0.47 | 0.45 | 0.41 | 0.44 |
| 96 | 14.38 | Cr 51% | 0.57 | 0.52 | 0.37 | 0.49 |
| 97 | 17.71 | O 95% | 0.10 | 0.48 | 0.11 | 0.23 |
| 98 | 17.73 | O 95% | 0.11 | 0.48 | 0.11 | 0.23 |
| 99 | 17.79 | O 95% | 0.11 | 0.48 | 0.10 | 0.23 |
| 100 | 17.81 | O 95% | 0.13 | 0.47 | 0.12 | 0.24 |
| 101 | 18.72 | O 93% | 0.15 | 0.39 | 0.61 | 0.38 |
| 102 | 18.79 | O 91% | 0.11 | 0.42 | 0.61 | 0.38 |
| 103 | 18.84 | O 96% | 0.11 | 0.36 | 0.51 | 0.33 |
| 104 | 18.91 | O 95% | 0.14 | 0.33 | 0.55 | 0.34 |
| 105 | 19.14 | O 92% | 0.36 | 0.31 | 0.27 | 0.31 |
| 106 | 19.14 | O 92% | 0.36 | 0.31 | 0.27 | 0.31 |
| 107 | 19.57 | O 91% | 0.24 | 0.33 | 0.16 | 0.24 |
| 108 | 19.77 | O 89% | 0.24 | 0.37 | 0.14 | 0.25 |
| 109 | 20.60 | O 90% | 0.11 | 0.34 | 0.11 | 0.18 |
| 110 | 20.61 | O 90% | 0.10 | 0.31 | 0.10 | 0.17 |
| 111 | 21.06 | O 93% | 0.30 | 0.34 | 0.25 | 0.30 |
| 112 | 21.06 | O 91% | 0.27 | 0.34 | 0.22 | 0.27 |
| 113 | 22.02 | B 77% | −0.02 | 0.03 | −0.06 | −0.02 |
| 114 | 22.06 | B 77% | −0.03 | 0.00 | −0.03 | −0.02 |
| 115 | 22.27 | B 72% | 0.03 | 0.02 | −0.05 | 0.00 |
| 116 | 22.32 | B 73% | 0.02 | 0.04 | −0.02 | 0.01 |
| 117 | 23.06 | B 79% | 0.16 | 0.02 | 0.14 | 0.11 |
| 118 | 23.14 | B 78% | 0.17 | 0.03 | 0.15 | 0.12 |
| 119 | 23.20 | B 78% | 0.18 | 0.04 | 0.15 | 0.12 |
| 120 | 23.22 | B 75% | 0.18 | 0.06 | 0.16 | 0.13 |
| 121 | 26.74 | O 97% | 0.17 | 0.19 | 0.10 | 0.16 |
| 122 | 26.76 | O 97% | 0.18 | 0.20 | 0.10 | 0.16 |
| 123 | 26.78 | O 97% | 0.18 | 0.20 | 0.11 | 0.16 |
| 124 | 26.79 | O 97% | 0.18 | 0.20 | 0.11 | 0.16 |
| 125 | 27.30 | O 98% | 0.09 | 0.15 | 0.20 | 0.14 |
| 126 | 27.31 | O 98% | 0.09 | 0.15 | 0.20 | 0.15 |
| 127 | 27.33 | O 99% | 0.11 | 0.14 | 0.19 | 0.15 |
| 128 | 27.34 | O 99% | 0.11 | 0.15 | 0.20 | 0.15 |
| 129 | 33.17 | B 71% | 0.13 | 0.16 | 0.10 | 0.13 |
| 130 | 33.22 | B 71% | 0.13 | 0.16 | 0.11 | 0.13 |
| 131 | 33.27 | B 71% | 0.12 | 0.16 | 0.11 | 0.13 |
| 132 | 33.27 | B 71% | 0.12 | 0.16 | 0.11 | 0.13 |
| 133 | 36.55 | B 72% | 0.09 | 0.09 | 0.24 | 0.14 |
| 134 | 36.61 | B 72% | 0.09 | 0.10 | 0.25 | 0.15 |
| 135 | 36.75 | B 71% | 0.02 | 0.09 | 0.24 | 0.12 |
| 136 | 37.04 | B 71% | 0.02 | 0.10 | 0.23 | 0.12 |
| 137 | 41.47 | B 75% | 0.30 | 0.24 | 0.26 | 0.26 |
| 138 | 41.54 | B 75% | 0.30 | 0.23 | 0.26 | 0.26 |
| 139 | 41.66 | B 75% | 0.25 | 0.25 | 0.26 | 0.25 |
| 140 | 42.05 | B 75% | 0.29 | 0.26 | 0.24 | 0.26 |
| 141 | 43.12 | B 73% | 0.12 | 0.42 | 0.17 | 0.24 |
| 142 | 43.32 | B 73% | 0.12 | 0.38 | 0.18 | 0.23 |
| 143 | 43.49 | B 73% | 0.12 | 0.41 | 0.17 | 0.23 |
| 144 | 43.68 | B 73% | 0.16 | 0.34 | 0.20 | 0.23 |

Over the whole mesh, with the branches numbered by frequency at each wave vector:

| Branch | Range (THz) | Mean γ | Its standard deviation | Heat capacity at 300 K (k) | Mostly |
| --- | --- | --- | --- | --- | --- |
| 1 | 0.31 to 1.65 | 0.96 | 0.91 | 0.997 | K 50% |
| 2 | 0.34 to 1.68 | 0.99 | 0.82 | 0.996 | K 51% |
| 3 | 0.70 to 1.74 | 1.31 | 0.64 | 0.996 | K 52% |
| 4 | 1.16 to 1.80 | 1.49 | 0.65 | 0.995 | K 56% |
| 5 | 1.34 to 2.14 | 2.45 | 0.73 | 0.992 | K 61% |
| 6 | 1.82 to 2.15 | 2.59 | 0.49 | 0.992 | K 65% |
| 7 | 1.98 to 2.27 | 2.67 | 0.64 | 0.990 | K 70% |
| 8 | 2.05 to 2.32 | 2.62 | 0.63 | 0.990 | K 71% |
| 9 | 2.14 to 2.46 | 1.92 | 0.24 | 0.989 | K 61% |
| 10 | 2.30 to 2.50 | 1.97 | 0.38 | 0.988 | K 60% |
| 11 | 2.38 to 2.61 | 2.12 | 0.52 | 0.987 | K 58% |
| 12 | 2.48 to 2.67 | 1.96 | 0.44 | 0.986 | K 57% |
| 13 | 2.58 to 2.80 | 1.96 | 0.34 | 0.985 | K 54% |
| 14 | 2.62 to 2.81 | 2.07 | 0.36 | 0.984 | K 55% |
| 15 | 2.66 to 2.92 | 1.87 | 0.32 | 0.983 | K 59% |
| 16 | 2.72 to 2.98 | 1.84 | 0.38 | 0.982 | K 60% |
| 17 | 2.91 to 3.15 | 1.72 | 0.34 | 0.980 | K 61% |
| 18 | 3.03 to 3.18 | 1.90 | 0.37 | 0.980 | K 64% |
| 19 | 3.12 to 3.22 | 1.83 | 0.31 | 0.979 | K 64% |
| 20 | 3.16 to 3.31 | 1.81 | 0.34 | 0.978 | K 65% |
| 21 | 3.28 to 3.40 | 2.01 | 0.26 | 0.976 | K 70% |
| 22 | 3.34 to 3.43 | 2.04 | 0.20 | 0.976 | K 71% |
| 23 | 3.37 to 3.52 | 1.83 | 0.21 | 0.975 | K 71% |
| 24 | 3.38 to 3.58 | 1.95 | 0.22 | 0.974 | K 74% |
| 25 | 3.52 to 3.67 | 1.70 | 0.29 | 0.973 | K 71% |
| 26 | 3.58 to 3.70 | 1.76 | 0.29 | 0.972 | K 70% |
| 27 | 3.64 to 3.76 | 1.75 | 0.33 | 0.971 | K 72% |
| 28 | 3.67 to 3.83 | 1.75 | 0.27 | 0.971 | K 70% |
| 29 | 3.79 to 3.96 | 1.68 | 0.17 | 0.969 | K 75% |
| 30 | 3.87 to 3.98 | 1.61 | 0.24 | 0.968 | K 76% |
| 31 | 3.96 to 4.09 | 1.52 | 0.14 | 0.966 | K 70% |
| 32 | 3.99 to 4.17 | 1.55 | 0.20 | 0.965 | K 70% |
| 33 | 4.10 to 4.25 | 1.59 | 0.22 | 0.964 | K 69% |
| 34 | 4.14 to 4.30 | 1.54 | 0.19 | 0.963 | K 65% |
| 35 | 4.19 to 4.37 | 1.66 | 0.19 | 0.961 | K 69% |
| 36 | 4.29 to 4.43 | 1.63 | 0.19 | 0.960 | K 68% |
| 37 | 4.37 to 4.52 | 1.63 | 0.20 | 0.959 | K 71% |
| 38 | 4.42 to 4.62 | 1.59 | 0.17 | 0.958 | K 66% |
| 39 | 4.55 to 4.65 | 1.78 | 0.22 | 0.956 | K 65% |
| 40 | 4.58 to 4.74 | 1.63 | 0.15 | 0.955 | K 63% |
| 41 | 4.70 to 4.83 | 1.49 | 0.12 | 0.953 | K 61% |
| 42 | 4.74 to 4.89 | 1.40 | 0.13 | 0.952 | K 62% |
| 43 | 4.85 to 4.97 | 1.54 | 0.13 | 0.950 | K 47% |
| 44 | 4.88 to 5.04 | 1.54 | 0.16 | 0.949 | K 46% |
| 45 | 5.04 to 5.22 | 1.47 | 0.10 | 0.946 | K 51% |
| 46 | 5.05 to 5.25 | 1.52 | 0.14 | 0.946 | K 50% |
| 47 | 5.11 to 5.43 | 1.46 | 0.11 | 0.944 | K 47% |
| 48 | 5.15 to 5.46 | 1.44 | 0.07 | 0.943 | K 52% |
| 49 | 5.35 to 5.56 | 1.27 | 0.07 | 0.939 | O 54% |
| 50 | 5.37 to 5.62 | 1.21 | 0.11 | 0.938 | O 56% |
| 51 | 5.45 to 5.68 | 1.18 | 0.10 | 0.936 | O 56% |
| 52 | 5.46 to 5.73 | 1.11 | 0.11 | 0.935 | O 52% |
| 53 | 5.72 to 5.93 | 0.95 | 0.11 | 0.931 | O 52% |
| 54 | 5.76 to 5.94 | 0.95 | 0.12 | 0.931 | O 53% |
| 55 | 5.84 to 6.04 | 0.95 | 0.08 | 0.929 | O 52% |
| 56 | 5.88 to 6.07 | 0.94 | 0.08 | 0.927 | O 52% |
| 57 | 5.90 to 6.17 | 1.04 | 0.08 | 0.925 | O 56% |
| 58 | 5.98 to 6.23 | 1.06 | 0.11 | 0.924 | O 58% |
| 59 | 6.20 to 6.49 | 1.13 | 0.12 | 0.919 | O 63% |
| 60 | 6.21 to 6.51 | 1.10 | 0.16 | 0.918 | O 62% |
| 61 | 6.36 to 6.66 | 0.87 | 0.08 | 0.915 | O 61% |
| 62 | 6.40 to 6.73 | 0.92 | 0.08 | 0.913 | O 61% |
| 63 | 6.50 to 6.85 | 0.94 | 0.10 | 0.911 | O 58% |
| 64 | 6.53 to 6.86 | 0.93 | 0.07 | 0.910 | O 57% |
| 65 | 7.06 to 7.42 | 0.75 | 0.09 | 0.896 | O 78% |
| 66 | 7.15 to 7.43 | 0.71 | 0.12 | 0.893 | O 78% |
| 67 | 7.26 to 7.58 | 0.69 | 0.12 | 0.890 | O 75% |
| 68 | 7.28 to 7.60 | 0.75 | 0.17 | 0.889 | O 72% |
| 69 | 7.69 to 7.96 | 0.63 | 0.03 | 0.881 | O 80% |
| 70 | 7.70 to 7.97 | 0.67 | 0.05 | 0.880 | O 79% |
| 71 | 7.74 to 8.04 | 0.64 | 0.07 | 0.877 | O 79% |
| 72 | 7.76 to 8.06 | 0.68 | 0.07 | 0.876 | O 78% |
| 73 | 8.08 to 8.18 | 0.64 | 0.12 | 0.870 | O 78% |
| 74 | 8.11 to 8.23 | 0.63 | 0.13 | 0.869 | O 77% |
| 75 | 8.22 to 8.71 | 0.70 | 0.14 | 0.860 | O 73% |
| 76 | 8.25 to 8.72 | 0.77 | 0.13 | 0.859 | O 72% |
| 77 | 10.04 to 10.48 | 0.79 | 0.07 | 0.803 | O 76% |
| 78 | 10.16 to 10.49 | 0.84 | 0.08 | 0.801 | O 75% |
| 79 | 10.51 to 10.74 | 0.74 | 0.02 | 0.790 | O 77% |
| 80 | 10.53 to 10.75 | 0.73 | 0.03 | 0.789 | O 77% |
| 81 | 11.43 to 11.81 | 1.05 | 0.12 | 0.756 | O 74% |
| 82 | 11.44 to 11.81 | 1.02 | 0.13 | 0.755 | O 75% |
| 83 | 11.82 to 12.11 | 0.80 | 0.07 | 0.742 | O 73% |
| 84 | 11.84 to 12.13 | 0.82 | 0.06 | 0.742 | O 74% |
| 85 | 12.14 to 12.33 | 0.85 | 0.06 | 0.734 | O 66% |
| 86 | 12.17 to 12.35 | 0.89 | 0.05 | 0.733 | O 69% |
| 87 | 12.29 to 12.39 | 0.84 | 0.09 | 0.730 | O 68% |
| 88 | 12.30 to 12.42 | 0.83 | 0.10 | 0.729 | O 66% |
| 89 | 12.84 to 13.14 | 0.92 | 0.11 | 0.707 | O 55% |
| 90 | 12.85 to 13.17 | 0.88 | 0.12 | 0.706 | O 53% |
| 91 | 13.15 to 13.35 | 0.64 | 0.06 | 0.697 | Cr 53% |
| 92 | 13.19 to 13.41 | 0.61 | 0.07 | 0.695 | Cr 52% |
| 93 | 13.65 to 13.91 | 0.50 | 0.01 | 0.678 | Cr 56% |
| 94 | 13.76 to 13.95 | 0.48 | 0.01 | 0.675 | Cr 56% |
| 95 | 13.89 to 14.23 | 0.47 | 0.02 | 0.667 | Cr 54% |
| 96 | 13.89 to 14.49 | 0.48 | 0.02 | 0.663 | Cr 53% |
| 97 | 17.71 to 17.77 | 0.23 | 0.00 | 0.532 | O 95% |
| 98 | 17.72 to 17.79 | 0.23 | 0.00 | 0.532 | O 95% |
| 99 | 17.75 to 17.82 | 0.23 | 0.01 | 0.530 | O 95% |
| 100 | 17.76 to 17.83 | 0.23 | 0.01 | 0.530 | O 95% |
| 101 | 18.71 to 18.79 | 0.37 | 0.01 | 0.496 | O 93% |
| 102 | 18.71 to 18.83 | 0.36 | 0.01 | 0.495 | O 94% |
| 103 | 18.76 to 19.01 | 0.35 | 0.01 | 0.493 | O 94% |
| 104 | 18.77 to 19.02 | 0.35 | 0.01 | 0.493 | O 94% |
| 105 | 19.15 to 19.47 | 0.30 | 0.01 | 0.477 | O 92% |
| 106 | 19.15 to 19.47 | 0.31 | 0.02 | 0.476 | O 92% |
| 107 | 19.42 to 19.80 | 0.28 | 0.01 | 0.467 | O 91% |
| 108 | 19.46 to 19.97 | 0.28 | 0.02 | 0.465 | O 91% |
| 109 | 20.54 to 20.80 | 0.19 | 0.02 | 0.432 | O 90% |
| 110 | 20.57 to 20.81 | 0.20 | 0.02 | 0.431 | O 90% |
| 111 | 20.86 to 21.06 | 0.26 | 0.01 | 0.422 | O 91% |
| 112 | 20.87 to 21.07 | 0.26 | 0.01 | 0.421 | O 91% |
| 113 | 22.03 to 22.19 | 0.00 | 0.01 | 0.386 | B 76% |
| 114 | 22.04 to 22.20 | 0.00 | 0.01 | 0.386 | B 75% |
| 115 | 22.23 to 22.34 | 0.01 | 0.00 | 0.381 | B 72% |
| 116 | 22.23 to 22.36 | 0.01 | 0.00 | 0.381 | B 72% |
| 117 | 23.08 to 23.14 | 0.11 | 0.00 | 0.357 | B 78% |
| 118 | 23.09 to 23.16 | 0.11 | 0.00 | 0.356 | B 78% |
| 119 | 23.13 to 23.20 | 0.12 | 0.00 | 0.355 | B 77% |
| 120 | 23.13 to 23.24 | 0.12 | 0.01 | 0.355 | B 77% |
| 121 | 26.74 to 26.79 | 0.16 | 0.00 | 0.261 | O 97% |
| 122 | 26.75 to 26.79 | 0.16 | 0.00 | 0.260 | O 97% |
| 123 | 26.77 to 26.80 | 0.16 | 0.00 | 0.260 | O 97% |
| 124 | 26.78 to 26.81 | 0.16 | 0.00 | 0.260 | O 97% |
| 125 | 27.30 to 27.33 | 0.14 | 0.00 | 0.248 | O 98% |
| 126 | 27.30 to 27.33 | 0.15 | 0.00 | 0.248 | O 98% |
| 127 | 27.32 to 27.34 | 0.15 | 0.00 | 0.247 | O 99% |
| 128 | 27.33 to 27.35 | 0.15 | 0.00 | 0.247 | O 99% |
| 129 | 33.18 to 33.52 | 0.13 | 0.00 | 0.139 | B 71% |
| 130 | 33.20 to 33.53 | 0.13 | 0.00 | 0.138 | B 71% |
| 131 | 33.23 to 33.61 | 0.14 | 0.00 | 0.138 | B 71% |
| 132 | 33.27 to 33.69 | 0.14 | 0.00 | 0.137 | B 70% |
| 133 | 36.55 to 36.69 | 0.14 | 0.00 | 0.099 | B 72% |
| 134 | 36.58 to 36.70 | 0.14 | 0.00 | 0.099 | B 72% |
| 135 | 36.65 to 37.07 | 0.13 | 0.01 | 0.096 | B 71% |
| 136 | 36.70 to 37.25 | 0.13 | 0.01 | 0.095 | B 71% |
| 137 | 41.43 to 41.92 | 0.26 | 0.00 | 0.057 | B 75% |
| 138 | 41.44 to 41.93 | 0.25 | 0.00 | 0.057 | B 75% |
| 139 | 41.71 to 42.02 | 0.25 | 0.00 | 0.055 | B 75% |
| 140 | 41.72 to 42.18 | 0.25 | 0.00 | 0.055 | B 75% |
| 141 | 43.15 to 43.73 | 0.24 | 0.00 | 0.046 | B 73% |
| 142 | 43.28 to 43.74 | 0.24 | 0.00 | 0.046 | B 73% |
| 143 | 43.42 to 44.04 | 0.24 | 0.00 | 0.045 | B 72% |
| 144 | 43.45 to 44.19 | 0.24 | 0.00 | 0.045 | B 72% |

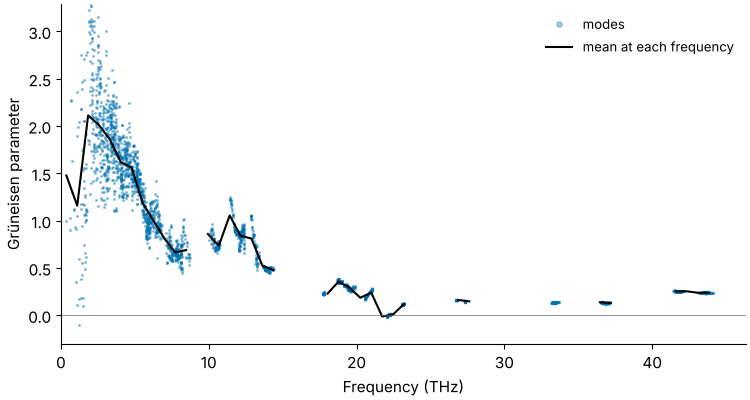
The volume Grüneisen parameters of 2,500 modes of S9 picked at random from the mesh, of which 11 lie outside the plot. A positive one softens as the crystal swells. Modes with a negative one hold 0.8% of the heat capacity at 300 K.

#### Expansion to first order

Warming at a fixed cell builds up a thermal pressure, positive in compression, whose slope with temperature is Σ c·γᵢ/V over the modes, where c is a mode's heat capacity. Letting the cell yield turns that into α = S·Σ c·γ/V. At 300 K, Cv = 2.0963 k per atom and V = 14.579 Å³ per atom, so Cv/V = 1.9852 MPa/K.

| Direction | γ, weighted by heat capacity | Thermal pressure's slope (MPa/K) | α (10⁻⁶/K) |
| --- | --- | --- | --- |
| xx | 1.001 | 1.987 | 21.15 |
| yy | 1.249 | 2.479 | 12.68 |
| zz | 1.283 | 2.547 | 24.47 |
| yz | 0.000 | 0.000 | 0.00 |
| xz | 0.000 | 0.000 | 0.00 |
| xy | 0.000 | 0.000 | 0.00 |

The first three add up to a volume coefficient of 58.3×10⁻⁶/K, and the shears are engineering strains. The tensor's principal values are 12.7, 21.2, 24.5×10⁻⁶/K. Zero-point motion alone swells the static cell by 1.04% in volume. The heat capacity at constant pressure adds T·V·α·C·α, which is 0.0430 k per atom at 300 K.

| T (K) | γ = αBV/Cv | α along a (10⁻⁶/K) | along b | along c | α volume | Volume over the static one (%) | Cp (J/(K mol of atoms)) |
| --- | --- | --- | --- | --- | --- | --- | --- |
| 30 | 1.752 | 2.41 | −1.50 | 7.43 | 8.34 | 1.042 | 1.595 |
| 40 | 1.722 | 4.70 | −0.48 | 10.31 | 14.52 | 1.054 | 2.825 |
| 50 | 1.670 | 6.98 | 0.99 | 12.45 | 20.42 | 1.071 | 4.100 |
| 75 | 1.548 | 11.44 | 4.52 | 16.00 | 31.96 | 1.138 | 6.938 |
| 100 | 1.459 | 14.31 | 6.97 | 18.29 | 39.57 | 1.228 | 9.135 |
| 125 | 1.391 | 16.23 | 8.60 | 19.93 | 44.76 | 1.334 | 10.861 |
| 150 | 1.335 | 17.59 | 9.73 | 21.15 | 48.47 | 1.450 | 12.280 |
| 200 | 1.244 | 19.36 | 11.19 | 22.79 | 53.34 | 1.706 | 14.552 |
| 250 | 1.174 | 20.44 | 12.08 | 23.80 | 56.32 | 1.981 | 16.338 |
| 300 | 1.119 | 21.15 | 12.68 | 24.47 | 58.30 | 2.268 | 17.788 |
| 350 | 1.077 | 21.65 | 13.10 | 24.93 | 59.69 | 2.563 | 18.982 |
| 400 | 1.044 | 22.02 | 13.42 | 25.27 | 60.71 | 2.864 | 19.976 |
| 450 | 1.018 | 22.29 | 13.66 | 25.53 | 61.49 | 3.169 | 20.809 |
| 500 | 0.997 | 22.51 | 13.85 | 25.73 | 62.09 | 3.478 | 21.513 |
| 600 | 0.967 | 22.81 | 14.13 | 26.02 | 62.96 | 4.104 | 22.626 |
| 700 | 0.947 | 23.01 | 14.32 | 26.21 | 63.55 | 4.737 | 23.459 |
| 800 | 0.932 | 23.15 | 14.46 | 26.34 | 63.95 | 5.374 | 24.106 |
| 900 | 0.922 | 23.26 | 14.56 | 26.43 | 64.25 | 6.015 | 24.625 |

Under 30 K the mesh is too coarse for the few modes that count. By 1000 K the strain from warming has passed 1.7% in the mean or 3% in one direction, and a theory of first order gives no value.

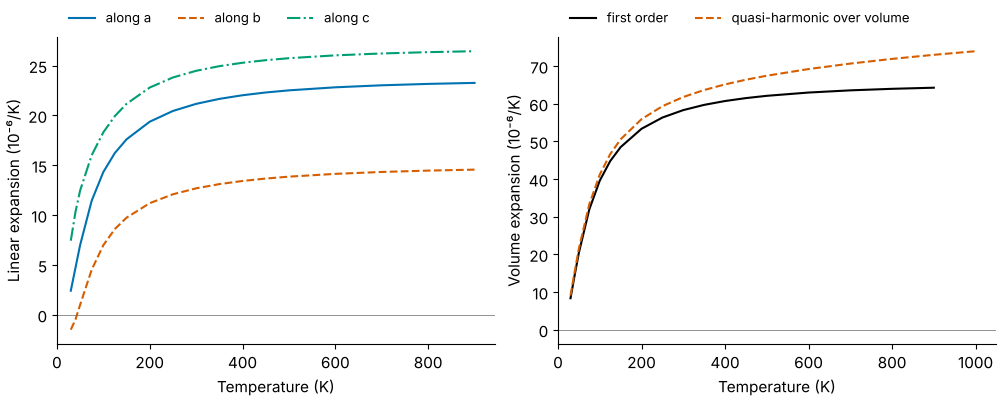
The coefficients of thermal expansion of S9, along the conventional cell's axes to first order (left) and of its volume (right). The first-order curves end before the strain from warming passes 1.7% in the mean or 3% in one direction. The quasi-harmonic curve ends where its least free energy leaves the volumes in the fit, or at 1,000 K.

#### The quasi-harmonic approximation over volume

At each of these volumes the cell's shape and the atoms were relaxed in the static potential, and the phonons were calculated again. Energies are in meV per atom, the static one being measured from the static minimum.

| Change (%) | Volume (Å³/atom) | Static energy | Static pressure (GPa) | Lowest mode (THz) | Mean (THz) | Phonons' free energy at 0 K | 300 K | 600 K | 900 K | In the fit |
| --- | --- | --- | --- | --- | --- | --- | --- | --- | --- | --- |
| −3.5 | 14.069 | 2.27 | 1.473 | 0.33 | 13.630 | 84.55 | 53.79 | −32.46 | −153.30 | yes |
| −2.0 | 14.288 | 0.72 | 0.805 | 0.33 | 13.535 | 83.96 | 52.54 | −34.71 | −156.61 | yes |
| −1.0 | 14.434 | 0.18 | 0.392 | 0.32 | 13.475 | 83.59 | 51.74 | −36.16 | −158.73 | yes |
| 0.0 | 14.579 | 0.00 | 0.000 | 0.31 | 13.416 | 83.23 | 50.95 | −37.59 | −160.82 | yes |
| 1.0 | 14.725 | 0.17 | −0.371 | 0.30 | 13.359 | 82.87 | 50.16 | −39.01 | −162.91 | yes |
| 2.0 | 14.871 | 0.67 | −0.720 | 0.28 | 13.303 | 82.53 | 49.39 | −40.41 | −164.96 | yes |
| 3.5 | 15.090 | 1.99 | −1.205 | 0.27 | 13.222 | 82.02 | 48.23 | −42.52 | −168.05 | yes |
| 5.0 | 15.308 | 3.94 | −1.645 | 0.26 | 13.145 | 81.54 | 47.12 | −44.54 | −171.02 | yes |
| 7.0 | 15.600 | 7.41 | −2.165 | 0.23 | 13.048 | 80.94 | 45.70 | −47.15 | −174.85 | yes |
| 9.5 | 15.964 | 12.98 | −2.713 | 0.20 | 12.937 | 80.25 | 44.04 | −50.20 | −179.34 | yes |

The static energy is fitted by a third-order Birch–Murnaghan curve, which gives the calculated pressures within 0.02 GPa, and the phonons' free energy by a parabola, which misses it at 300 K by at most 0.020 meV per atom. Their sum F is least at the equilibrium volume. There B = V·∂²F/∂V², α = (∂s/∂V)/B with s the entropy, and Cp = Cv + T·V·B·α².

| T (K) | Volume (Å³/atom) | B (GPa) | α volume (10⁻⁶/K) | The same to first order | Cp (J/(K mol of atoms)) |
| --- | --- | --- | --- | --- | --- |
| 0 | 14.7296 | 37.2 | 0.0 | 0.0 | 0.000 |
| 50 | 14.7353 | 37.1 | 21.5 | 20.4 | 4.200 |
| 75 | 14.7457 | 37.0 | 33.3 | 32.0 | 7.044 |
| 100 | 14.7594 | 36.8 | 41.2 | 39.6 | 9.236 |
| 125 | 14.7756 | 36.6 | 46.6 | 44.8 | 10.957 |
| 150 | 14.7936 | 36.4 | 50.6 | 48.5 | 12.372 |
| 200 | 14.8334 | 36.0 | 55.9 | 53.3 | 14.638 |
| 250 | 14.8760 | 35.6 | 59.3 | 56.3 | 16.420 |
| 300 | 14.9210 | 35.2 | 61.8 | 58.3 | 17.867 |
| 350 | 14.9679 | 34.8 | 63.6 | 59.7 | 19.060 |
| 400 | 15.0163 | 34.4 | 65.1 | 60.7 | 20.054 |
| 450 | 15.0660 | 34.0 | 66.4 | 61.5 | 20.889 |
| 500 | 15.1162 | 33.6 | 67.4 | 62.1 | 21.594 |
| 600 | 15.2200 | 32.8 | 69.2 | 63.0 | 22.713 |
| 700 | 15.3266 | 32.0 | 70.7 | 63.5 | 23.554 |
| 800 | 15.4365 | 31.3 | 71.9 | 64.0 | 24.209 |
| 900 | 15.5488 | 30.5 | 73.0 | 64.2 | 24.737 |
| 1000 | 15.6635 | 29.8 | 73.9 | none | 25.177 |

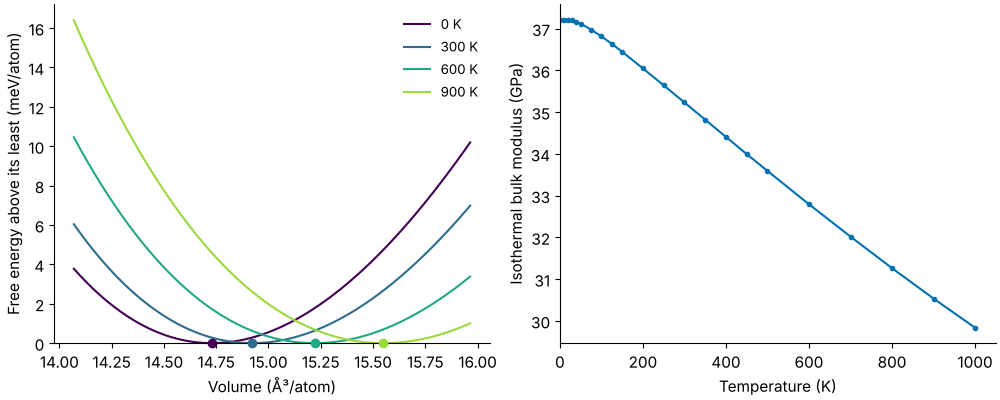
The fitted quasi-harmonic free energy of S9 against volume, each curve measured from its own lowest value, with a dot on each minimum that lies inside the range (left). The bulk modulus is the curvature at the minimum (right).

#### Error bars

The first-order calculation was repeated with a supercell of 1248 atoms, a mesh of 8×6×4 and strains of ±1.0%. Its lowest mode is 0.39 THz. At 300 K the two runs give the following.

| Run | α along a (10⁻⁶/K) | along b | along c | α volume | γ = αBV/Cv | Static B (GPa) | Cp (J/(K mol of atoms)) | Entropy (J/(K mol of atoms)) |
| --- | --- | --- | --- | --- | --- | --- | --- | --- |
| Main | 21.15 | 12.68 | 24.47 | 58.30 | 1.12 | 38.12 | 17.79 | 21.09 |
| Repeated | 20.33 | 13.37 | 24.49 | 58.19 | 1.12 | 38.13 | 17.79 | 21.09 |

The fit over volume was repeated without an outer volume.

| Fit | B (GPa) | α volume (10⁻⁶/K) |
| --- | --- | --- |
| All volumes | 35.23 | 61.78 |
| Without the smallest | 35.37 | 61.62 |
| Without the largest | 35.11 | 62.23 |

| Value | Source | Arithmetic | Change |
| --- | --- | --- | --- |
| Volume expansion, first order (10⁻⁶/K) | supercell, mesh and strain | 58.19 − 58.30 | −0.11 |
| Volume expansion, first order (10⁻⁶/K) | the two theories | 61.78 − 58.30 | 3.48 |
| Volume expansion, quasi-harmonic over volume (10⁻⁶/K) | the two theories | 58.30 − 61.78 | −3.48 |
| Volume expansion, quasi-harmonic over volume (10⁻⁶/K) | the fit's range | 62.23 − 61.78 | 0.45 |
| Grüneisen parameter, αBV/Cv | supercell, mesh and strain | 1.12 − 1.12 | 0.00 |
| Grüneisen parameter, αBV/Cv | the two theories | 3.48 × 0.0192, which is BV/Cv in 10⁶ K | 0.07 |
| Cp (J/(K mol of atoms)) | supercell, mesh and strain | 17.79 − 17.79 | 0.00 |
| Cp (J/(K mol of atoms)) | the expansion's bar | 2 × 3.48/58.30 × 0.36, which is Cp − Cv | 0.04 |
| Vibrational entropy (J/(K mol of atoms)) | supercell, mesh and strain | 21.09 − 21.09 | 0.00 |
| Static bulk modulus (GPa) | supercell, mesh and strain | 38.13 − 38.12 | 0.01 |
| Bulk modulus, quasi-harmonic over volume (GPa) | the fit's range | 35.37 − 35.23 | 0.14 |

A value's bar is the root of the sum of the squares of its changes, and at least one in the last place that is printed.

### The polymorph's values

| At 300 K | Value | Error bar | The bar covers |
| --- | --- | --- | --- |
| Volume expansion, first order (10⁻⁶/K) | 58.3 | ±3.5 | supercell, mesh and strain; the two theories |
| Volume expansion, quasi-harmonic over volume (10⁻⁶/K) | 61.8 | ±3.5 | the two theories; the fit's range |
| Grüneisen parameter, αBV/Cv | 1.12 | ±0.07 | supercell, mesh and strain; the two theories |
| Cp (J/(K mol of atoms)) | 17.79 | ±0.04 | supercell, mesh and strain; the expansion's bar |
| Vibrational entropy (J/(K mol of atoms)) | 21.09 | ±0.01 | supercell, mesh and strain |
| Static bulk modulus (GPa) | 38.1 | ±0.1 | supercell, mesh and strain |
| Bulk modulus, quasi-harmonic over volume (GPa) | 35.2 | ±0.1 | the fit's range |
| Cp (J/(g K)) | 0.744 | ±0.002 | supercell, mesh and strain; the expansion's bar |
| Debye temperature of the hot limit, from the mean square frequency (K) | 1100 | not calculated | nothing |

The linear expansion of S9 at 300 K, to first order and in 10⁻⁶/K, is:

| Run | Along a | Along b | Along c | Least principal value | Middle | Greatest |
| --- | --- | --- | --- | --- | --- | --- |
| Main | 21.2 | 12.7 | 24.5 | 12.7 | 21.2 | 24.5 |
| Repeated with other settings | 20.3 | 13.4 | 24.5 | 13.4 | 20.3 | 24.5 |

As a test, six supercells were drawn from the harmonic phonons' own distribution of displacements, with zero-point motion. This is the rms force that the harmonic constants miss in them, as a share of the whole, at the first of 100, 300 and 600 K where it passes 40%. The test's supercell is smaller than the phonons', and has harmonic constants of its own. A large share need not shift an element's mean frequency much.

| T (K) | All atoms of S9 | B | O | K | Cr |
| --- | --- | --- | --- | --- | --- |
| 600 | 34% | 27% | 37% | 46% | 28% |

No bar covers anharmonicity beyond the quasi-harmonic level or the functional's error. The potential has no spins, so magnetic order, its heat capacity and its coupling to the lattice are left out. For K in S9 46% of the rms force isn't harmonic at 600 K, so that element's motion is rough from there. No separate long-range electric term is added to the phonons, so the splitting of longitudinal from transverse optical modes is missing at Γ and rough near it. Values above room temperature assume that the phase survives.

## Powder patterns and thermal motion of polymorph S9

DFT here is VASP in r²SCAN+rVV10.

The phonons here are calculated in the learned interatomic potential that was used for the structure search.

A powder pattern is how a laboratory would recognise the phase. The lines' places follow from the cell by Bragg's law, λ = 2d sin θ, and their strengths from the structure factor F = Σ f·exp(−2π² g·U·g)·exp(2πi g·r), summed over the atoms. Here g is the reciprocal vector of length 1/d, r an atom's place, U its tensor of mean square displacements, and f its scattering strength. For X-rays f starts at the atomic number and falls with sin θ/λ, and for neutrons it's a fixed length, which doesn't grow with the atomic number. Both come from standard tables for neutral, natural atoms. The wavelength is set to λ = 1.5406 Å (copper Kα₁) throughout.

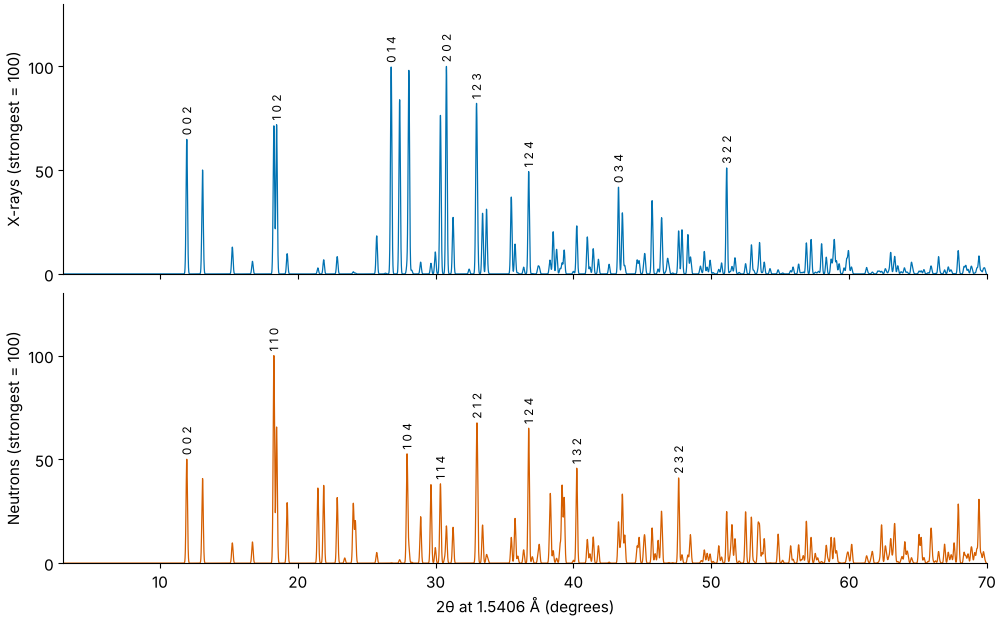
The calculated powder pattern of S9, for X-rays (top) and neutrons (bottom). Lines are given a full width of 0.12°, and some strong peaks are labelled, in the conventional cell of S9, by the reflection that adds the most at their top.

### Polymorph S9

DFT's static cell, in P2_12_12_1, has a = 6.258, b = 7.552 and c = 14.668 Å, with α = 90.0°, β = 90.0° and γ = 90.0°. The thermal strain comes from the learned potential's phonons in twelve strained cells. To first order it is the elastic compliance times Σ E·γ/V, where E is a mode's energy with its zero-point part, γ its Grüneisen tensor and V the volume. At 300 K that gives 0.81%, 0.55% and 0.90% along a, b and c. The cell then has a = 6.308, b = 7.593 and c = 14.800 Å, with α = 90.0°, β = 90.0° and γ = 90.0°, which is 2.3% larger in volume. The fractional coordinates are left as DFT's.

#### Thermal motion

An atom of mass m has U = Σ E·e·e*/(m·ω²), averaged over the mesh's wave vectors and summed over the branches, where E is a mode's energy with its zero-point part and e the atom's part of its eigenvector. These come from the learned potential's harmonic phonons, on a mesh of 10×8×4. A finite mesh misses a little of the longest waves' motion. At 300 K the distinct sites have the following, in Å², with B = 8π²U for the mean.

| Element and Wyckoff letter | x | y | z | Least U | Middle | Greatest | Mean U | B |
| --- | --- | --- | --- | --- | --- | --- | --- | --- |
| B a | 0.2252 | 0.6317 | 0.8584 | 0.0091 | 0.0114 | 0.0136 | 0.0114 | 0.90 |
| B a | 0.9027 | 0.8388 | 0.4281 | 0.0092 | 0.0099 | 0.0119 | 0.0103 | 0.81 |
| O a | 0.4362 | 0.6033 | 0.8904 | 0.0089 | 0.0115 | 0.0214 | 0.0139 | 1.10 |
| O a | 0.8767 | 0.7061 | 0.4940 | 0.0086 | 0.0097 | 0.0171 | 0.0118 | 0.93 |
| O a | 0.1104 | 0.4719 | 0.8621 | 0.0096 | 0.0111 | 0.0224 | 0.0144 | 1.13 |
| O a | 0.7875 | 0.9901 | 0.4410 | 0.0084 | 0.0120 | 0.0204 | 0.0136 | 1.07 |
| O a | 0.1454 | 0.7863 | 0.8328 | 0.0088 | 0.0216 | 0.0345 | 0.0216 | 1.71 |
| O a | 0.0500 | 0.8053 | 0.3619 | 0.0088 | 0.0114 | 0.0161 | 0.0121 | 0.96 |
| K a | 0.9664 | 0.6174 | 0.6819 | 0.0137 | 0.0143 | 0.0216 | 0.0165 | 1.30 |
| K a | 0.9599 | 0.1135 | 0.2832 | 0.0104 | 0.0154 | 0.0335 | 0.0198 | 1.56 |
| K a | 0.1863 | 0.1365 | 0.5287 | 0.0141 | 0.0173 | 0.0340 | 0.0218 | 1.72 |
| Cr a | 0.8291 | 0.1174 | 0.0561 | 0.0075 | 0.0089 | 0.0094 | 0.0086 | 0.68 |

| T (K) | Mean U of B | Mean U of O | Mean U of K | Mean U of Cr |
| --- | --- | --- | --- | --- |
| 0 | 0.0032 | 0.0041 | 0.0039 | 0.0017 |
| 100 | 0.0050 | 0.0063 | 0.0073 | 0.0034 |
| 200 | 0.0078 | 0.0103 | 0.0132 | 0.0059 |
| 300 | 0.0108 | 0.0146 | 0.0194 | 0.0086 |
| 400 | 0.0140 | 0.0190 | 0.0256 | 0.0113 |
| 600 | 0.0203 | 0.0280 | 0.0382 | 0.0168 |
| 900 | 0.0300 | 0.0417 | 0.0572 | 0.0251 |

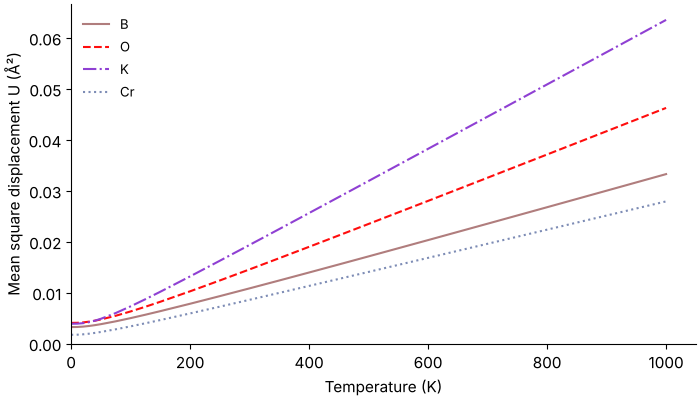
The harmonic mean square displacement along one direction in S9, averaged over directions and over each element's atoms. What remains at 0 K is zero-point motion.

#### The strongest X-ray line, worked through

For 2 0 2, d = 2.9016 Å, so 2θ = 30.79° and sin θ/λ = 0.1723 per Å. Each element's sum is over its atoms in the calculated cell of 48, and holds their phases and thermal factors.

| Element | f (electrons) | Sum, real part | Imaginary part |
| --- | --- | --- | --- |
| B | 3.02 | 1.595 | 0.000 |
| O | 6.09 | −2.026 | 0.000 |
| K | 14.57 | −7.820 | 0.000 |
| Cr | 19.23 | −1.626 | 0.000 |

Adding f times each sum gives |F| = 152.7 electrons. The line's strength is |F|² times the number of equivalent reflections, 4, times the Lorentz and polarisation factor (1 + cos²2θ)/(sin²θ·cos θ) = 25.6. Neutrons have the same form without the factor 1 + cos²2θ.

#### Lines

From 2θ = 3.1° to 70°, 184 distinct reflections reach 1% of the strongest for X-rays or for neutrons. These are the 150 strongest. Reflections that overlap are listed apart.

| h k l | d (Å) | 2θ (°) | Equivalents | X-ray F (electrons) | X-ray strength (strongest = 100) | Neutron F (fm) | Neutron strength (strongest = 100) |
| --- | --- | --- | --- | --- | --- | --- | --- |
| 0 0 2 | 7.4000 | 11.95 | 2 | 65.3 | 64.8 | 35.8 | 50.0 |
| 0 1 1 | 6.7560 | 13.09 | 4 | 44.5 | 50.1 | 25.0 | 40.8 |
| 1 0 1 | 5.8033 | 15.26 | 4 | 26.4 | 12.9 | 14.2 | 9.7 |
| 0 1 2 | 5.2996 | 16.72 | 4 | 19.9 | 6.1 | 15.9 | 10.2 |
| 1 1 0 | 4.8524 | 18.27 | 4 | 74.6 | 71.4 | 54.4 | 100.0 |
| 1 0 2 | 4.8008 | 18.47 | 4 | 75.7 | 71.9 | 44.5 | 65.6 |
| 1 1 1 | 4.6109 | 19.23 | 8 | 20.6 | 9.7 | 21.8 | 29.1 |
| 0 1 3 | 4.1369 | 21.46 | 4 | 17.8 | 2.9 | 38.3 | 36.2 |
| 1 1 2 | 4.0578 | 21.89 | 8 | 19.7 | 6.8 | 28.1 | 37.5 |
| 1 0 3 | 3.8862 | 22.87 | 4 | 32.2 | 8.4 | 38.0 | 31.6 |
| 0 0 4 | 3.7000 | 24.03 | 2 | 17.0 | 1.0 | 53.7 | 28.6 |
| 0 2 1 | 3.6776 | 24.18 | 4 | 7.8 | 0.4 | 32.0 | 20.1 |
| 1 1 3 | 3.4594 | 25.73 | 8 | 38.2 | 18.4 | 12.1 | 5.1 |
| 0 1 4 | 3.3262 | 26.78 | 4 | 131.4 | 99.7 | 3.2 | 0.2 |
| 1 2 0 | 3.2530 | 27.40 | 4 | 123.5 | 83.9 | 10.4 | 1.7 |
| 1 0 4 | 3.1916 | 27.93 | 4 | 27.7 | 4.1 | 59.3 | 52.4 |
| 1 2 1 | 3.1771 | 28.06 | 8 | 96.8 | 98.1 | 15.7 | 7.3 |
| 2 0 1 | 3.0850 | 28.92 | 4 | 34.1 | 5.7 | 40.0 | 22.4 |
| 0 2 3 | 3.0088 | 29.67 | 4 | 33.3 | 5.1 | 53.4 | 37.9 |
| 1 2 2 | 2.9779 | 29.98 | 8 | 34.2 | 10.6 | 17.0 | 7.5 |
| 1 1 4 | 2.9422 | 30.35 | 8 | 93.0 | 76.4 | 38.7 | 38.2 |
| 2 0 2 | 2.9016 | 30.79 | 4 | 152.7 | 100.0 | 37.9 | 17.8 |
| 2 1 1 | 2.8581 | 31.27 | 8 | 57.3 | 27.2 | 26.8 | 17.3 |
| 1 2 3 | 2.7157 | 32.96 | 8 | 92.7 | 63.7 | 34.7 | 26.3 |
| 2 1 2 | 2.7105 | 33.02 | 8 | 68.5 | 34.6 | 49.7 | 53.8 |
| 1 0 5 | 2.6797 | 33.41 | 4 | 90.2 | 29.2 | 41.6 | 18.4 |
| 2 0 3 | 2.6575 | 33.70 | 4 | 93.9 | 31.1 | 19.4 | 3.9 |
| 1 1 5 | 2.5270 | 35.50 | 8 | 76.7 | 37.1 | 25.5 | 12.4 |
| 2 1 3 | 2.5083 | 35.77 | 8 | 48.2 | 14.4 | 33.9 | 21.6 |
| 0 3 1 | 2.4949 | 35.97 | 4 | 13.7 | 0.6 | 19.1 | 3.4 |
| 0 0 6 | 2.4667 | 36.39 | 2 | 46.8 | 3.3 | 37.6 | 6.4 |
| 1 2 4 | 2.4430 | 36.76 | 8 | 91.9 | 49.3 | 60.4 | 65.1 |
| 2 2 0 | 2.4262 | 37.02 | 4 | 8.4 | 0.2 | 18.7 | 3.1 |
| 2 0 4 | 2.4004 | 37.44 | 4 | 34.0 | 3.2 | 20.2 | 3.5 |
| 0 3 2 | 2.3949 | 37.52 | 4 | 17.0 | 0.8 | 26.0 | 5.8 |
| 2 2 1 | 2.3942 | 37.54 | 8 | 19.1 | 2.0 | 12.1 | 2.5 |
| 1 3 0 | 2.3491 | 38.28 | 4 | 42.1 | 4.7 | 34.1 | 9.6 |
| 0 1 6 | 2.3460 | 38.34 | 4 | 32.4 | 2.8 | 57.4 | 27.3 |
| 0 2 5 | 2.3344 | 38.54 | 4 | 87.9 | 20.3 | 27.1 | 6.0 |
| 1 3 1 | 2.3200 | 38.78 | 8 | 47.8 | 11.9 | 12.0 | 2.3 |
| 2 2 2 | 2.3054 | 39.04 | 8 | 22.5 | 2.6 | 23.4 | 8.8 |
| 1 0 6 | 2.2973 | 39.18 | 4 | 45.3 | 5.2 | 68.3 | 37.1 |
| 2 1 4 | 2.2888 | 39.33 | 8 | 47.8 | 11.5 | 44.5 | 31.3 |
| 1 3 2 | 2.2390 | 40.25 | 8 | 69.7 | 23.2 | 55.0 | 45.8 |
| 1 1 6 | 2.1989 | 41.01 | 8 | 62.4 | 17.8 | 27.9 | 11.4 |
| 1 2 5 | 2.1893 | 41.20 | 8 | 27.1 | 3.3 | 17.6 | 4.5 |
| 2 2 3 | 2.1771 | 41.44 | 8 | 52.2 | 12.2 | 29.6 | 12.6 |
| 2 0 5 | 2.1584 | 41.82 | 4 | 56.8 | 7.1 | 34.4 | 8.4 |
| 1 3 3 | 2.1209 | 42.59 | 8 | 33.3 | 4.7 | 6.0 | 0.5 |
| 0 3 4 | 2.0891 | 43.27 | 4 | 143.5 | 41.8 | 54.5 | 19.8 |
| 3 0 1 | 2.0819 | 43.43 | 4 | 14.0 | 0.4 | 35.6 | 8.4 |
| 2 1 5 | 2.0762 | 43.56 | 8 | 85.8 | 29.4 | 49.9 | 32.8 |
| 0 2 6 | 2.0685 | 43.73 | 4 | 44.9 | 4.0 | 45.3 | 13.4 |
| 2 2 4 | 2.0289 | 44.63 | 8 | 41.3 | 6.4 | 24.9 | 7.8 |
| 3 0 2 | 2.0227 | 44.77 | 4 | 57.5 | 6.2 | 44.1 | 12.2 |
| 3 1 1 | 2.0078 | 45.12 | 8 | 34.2 | 4.3 | 25.8 | 8.2 |
| 1 0 7 | 2.0047 | 45.19 | 4 | 65.8 | 8.0 | 39.3 | 9.6 |
| 1 3 4 | 1.9832 | 45.71 | 8 | 99.3 | 35.3 | 37.4 | 17.0 |
| 2 3 0 | 1.9741 | 45.93 | 4 | 0.5 | 0.0 | 27.6 | 4.6 |
| 1 2 6 | 1.9655 | 46.15 | 8 | 25.9 | 2.4 | 30.4 | 11.0 |
| 2 3 1 | 1.9568 | 46.36 | 8 | 55.5 | 10.7 | 33.7 | 13.4 |
| 3 1 2 | 1.9546 | 46.42 | 8 | 76.2 | 20.1 | 36.2 | 15.5 |
| 1 1 7 | 1.9383 | 46.83 | 8 | 45.1 | 6.9 | 1.8 | 0.0 |
| 3 0 3 | 1.9344 | 46.93 | 4 | 45.2 | 3.4 | 7.4 | 0.3 |
| 2 3 2 | 1.9074 | 47.64 | 8 | 79.7 | 20.8 | 60.3 | 41.1 |
| 0 4 0 | 1.8983 | 47.88 | 2 | 162.3 | 21.3 | 38.1 | 4.1 |
| 2 1 6 | 1.8824 | 48.31 | 8 | 76.5 | 18.5 | 15.6 | 2.7 |
| 2 2 5 | 1.8764 | 48.47 | 8 | 40.0 | 5.0 | 30.3 | 10.1 |
| 3 1 3 | 1.8746 | 48.53 | 8 | 36.8 | 4.2 | 21.8 | 5.2 |
| 0 0 8 | 1.8500 | 49.21 | 2 | 68.5 | 3.6 | 8.6 | 0.2 |
| 1 3 5 | 1.8400 | 49.50 | 8 | 51.1 | 7.8 | 19.8 | 4.2 |
| 3 2 0 | 1.8395 | 49.51 | 4 | 44.8 | 3.0 | 20.0 | 2.1 |
| 2 3 3 | 1.8328 | 49.71 | 8 | 33.2 | 3.3 | 21.2 | 4.7 |
| 3 2 1 | 1.8255 | 49.92 | 8 | 47.4 | 6.6 | 20.4 | 4.4 |
| 1 4 1 | 1.8042 | 50.55 | 8 | 27.8 | 2.2 | 28.6 | 8.4 |
| 0 1 8 | 1.7974 | 50.75 | 4 | 61.3 | 5.3 | 24.1 | 2.9 |
| 3 2 2 | 1.7852 | 51.12 | 8 | 135.5 | 51.1 | 49.7 | 24.8 |
| 1 0 8 | 1.7752 | 51.43 | 4 | 8.9 | 0.1 | 27.1 | 3.6 |
| 1 2 7 | 1.7728 | 51.51 | 8 | 34.6 | 3.3 | 39.9 | 15.8 |
| 0 3 6 | 1.7665 | 51.70 | 4 | 51.7 | 3.6 | 31.4 | 4.9 |
| 1 4 2 | 1.7653 | 51.74 | 8 | 41.8 | 4.7 | 28.0 | 7.7 |
| 2 3 4 | 1.7417 | 52.50 | 8 | 43.5 | 5.0 | 50.8 | 24.8 |
| 2 2 6 | 1.7297 | 52.89 | 8 | 28.0 | 2.0 | 27.8 | 7.3 |
| 1 1 8 | 1.7286 | 52.92 | 8 | 69.5 | 12.4 | 41.1 | 16.0 |
| 3 0 5 | 1.7143 | 53.40 | 4 | 39.6 | 2.0 | 61.1 | 17.5 |
| 2 1 7 | 1.7111 | 53.51 | 8 | 77.2 | 14.9 | 42.1 | 16.5 |
| 1 4 3 | 1.7057 | 53.69 | 8 | 15.0 | 0.6 | 23.2 | 5.0 |
| 1 3 6 | 1.7011 | 53.85 | 8 | 48.0 | 5.7 | 35.7 | 11.7 |
| 0 4 4 | 1.6890 | 54.27 | 4 | 46.0 | 2.6 | 6.2 | 0.2 |
| 3 1 5 | 1.6722 | 54.86 | 8 | 29.0 | 2.0 | 39.5 | 14.0 |
| 3 2 4 | 1.6472 | 55.76 | 8 | 26.4 | 1.6 | 31.0 | 8.4 |
| 2 3 5 | 1.6424 | 55.94 | 8 | 38.3 | 3.3 | 14.7 | 1.9 |
| 1 4 4 | 1.6315 | 56.35 | 8 | 46.2 | 4.8 | 32.1 | 8.8 |
| 0 3 7 | 1.6227 | 56.68 | 4 | 28.8 | 0.9 | 29.1 | 3.6 |
| 2 4 1 | 1.6167 | 56.91 | 8 | 82.8 | 15.0 | 47.9 | 19.4 |
| 1 2 8 | 1.6081 | 57.24 | 8 | 67.8 | 9.9 | 22.8 | 4.3 |
| 3 3 1 | 1.6079 | 57.25 | 8 | 39.7 | 3.4 | 31.0 | 8.0 |
| 0 1 9 | 1.6072 | 57.28 | 4 | 61.0 | 4.0 | 5.3 | 0.1 |
| 3 0 6 | 1.6003 | 57.55 | 4 | 27.4 | 0.8 | 33.6 | 4.7 |
| 2 4 2 | 1.5886 | 58.01 | 8 | 83.5 | 14.6 | 9.7 | 0.8 |
| 3 3 2 | 1.5801 | 58.35 | 8 | 62.6 | 8.1 | 32.4 | 8.5 |
| 1 3 7 | 1.5715 | 58.70 | 8 | 58.7 | 7.0 | 39.3 | 12.4 |
| 4 0 1 | 1.5682 | 58.84 | 4 | 72.9 | 5.4 | 8.7 | 0.3 |
| 3 1 6 | 1.5659 | 58.94 | 8 | 88.1 | 15.6 | 38.9 | 12.1 |
| 3 2 5 | 1.5624 | 59.08 | 8 | 43.6 | 3.8 | 17.9 | 2.6 |
| 2 1 8 | 1.5617 | 59.11 | 8 | 36.5 | 2.7 | 21.4 | 3.6 |
| 1 1 9 | 1.5574 | 59.29 | 8 | 49.8 | 4.9 | 7.1 | 0.4 |
| 1 4 5 | 1.5490 | 59.64 | 8 | 38.6 | 2.9 | 5.2 | 0.2 |
| 2 4 3 | 1.5447 | 59.82 | 8 | 57.6 | 6.5 | 10.2 | 0.8 |
| 4 0 2 | 1.5425 | 59.92 | 4 | 54.8 | 2.9 | 29.9 | 3.5 |
| 2 3 6 | 1.5413 | 59.97 | 8 | 68.7 | 9.1 | 15.1 | 1.8 |
| 3 3 3 | 1.5370 | 60.16 | 8 | 33.7 | 2.2 | 18.9 | 2.8 |
| 4 1 1 | 1.5358 | 60.21 | 8 | 28.4 | 1.5 | 30.3 | 7.1 |
| 4 1 2 | 1.5116 | 61.27 | 8 | 40.7 | 3.1 | 20.2 | 3.1 |
| 4 0 3 | 1.5022 | 61.70 | 4 | 31.2 | 0.9 | 37.9 | 5.4 |
| 2 4 4 | 1.4890 | 62.31 | 8 | 5.1 | 0.0 | 21.6 | 3.4 |
| 0 5 2 | 1.4877 | 62.37 | 4 | 37.3 | 1.2 | 67.4 | 16.7 |
| 3 3 4 | 1.4820 | 62.63 | 8 | 36.9 | 2.4 | 32.4 | 7.7 |
| 0 0 10 | 1.4800 | 62.73 | 2 | 41.9 | 0.8 | 43.3 | 3.4 |
| 1 5 0 | 1.4765 | 62.89 | 4 | 39.7 | 1.4 | 28.8 | 3.0 |
| 4 1 3 | 1.4737 | 63.03 | 8 | 74.2 | 9.6 | 39.5 | 11.3 |
| 1 5 1 | 1.4692 | 63.24 | 8 | 36.3 | 2.3 | 28.7 | 5.9 |
| 1 2 9 | 1.4676 | 63.32 | 8 | 66.7 | 7.7 | 48.5 | 16.9 |
| 3 1 7 | 1.4630 | 63.54 | 8 | 45.8 | 3.6 | 8.7 | 0.5 |
| 4 2 0 | 1.4565 | 63.86 | 4 | 19.1 | 0.3 | 28.4 | 2.9 |
| 0 1 10 | 1.4527 | 64.05 | 4 | 31.6 | 0.8 | 53.4 | 10.1 |
| 4 2 1 | 1.4495 | 64.21 | 8 | 22.8 | 0.9 | 25.5 | 4.6 |
| 1 5 2 | 1.4479 | 64.28 | 8 | 10.1 | 0.2 | 20.0 | 2.8 |
| 2 3 7 | 1.4429 | 64.53 | 8 | 57.4 | 5.4 | 19.1 | 2.6 |
| 2 1 9 | 1.4320 | 65.08 | 8 | 29.4 | 1.4 | 44.5 | 13.7 |
| 4 2 2 | 1.4290 | 65.24 | 8 | 30.5 | 1.5 | 42.2 | 12.2 |
| 1 1 10 | 1.4156 | 65.93 | 8 | 41.6 | 2.7 | 40.3 | 11.0 |
| 1 5 3 | 1.4145 | 65.99 | 8 | 34.0 | 1.8 | 36.4 | 9.0 |
| 0 5 4 | 1.4049 | 66.50 | 4 | 103.7 | 8.3 | 40.8 | 5.6 |
| 4 2 3 | 1.3969 | 66.93 | 8 | 36.0 | 2.0 | 37.1 | 9.1 |
| 4 0 5 | 1.3919 | 67.20 | 4 | 66.9 | 3.4 | 39.9 | 5.3 |
| 3 2 7 | 1.3878 | 67.43 | 8 | 28.0 | 1.2 | 22.5 | 3.3 |
| 3 4 2 | 1.3842 | 67.63 | 8 | 9.8 | 0.1 | 38.7 | 9.8 |
| 0 3 9 | 1.3790 | 67.92 | 4 | 111.0 | 9.1 | 75.7 | 18.6 |
| 1 4 7 | 1.3784 | 67.95 | 8 | 40.5 | 2.4 | 39.0 | 9.9 |
| 1 5 4 | 1.3713 | 68.35 | 8 | 48.8 | 3.5 | 28.2 | 5.1 |
| 4 1 5 | 1.3691 | 68.48 | 8 | 52.3 | 4.0 | 23.1 | 3.4 |
| 3 1 8 | 1.3663 | 68.64 | 8 | 39.0 | 2.2 | 26.4 | 4.5 |
| 2 5 1 | 1.3625 | 68.85 | 8 | 44.3 | 2.8 | 29.4 | 5.5 |
| 2 2 9 | 1.3612 | 68.93 | 8 | 37.2 | 2.0 | 27.1 | 4.7 |
| 2 4 6 | 1.3579 | 69.12 | 8 | 17.4 | 0.4 | 28.1 | 5.0 |
| 4 2 4 | 1.3552 | 69.28 | 8 | 33.6 | 1.6 | 32.1 | 6.5 |
| 3 3 6 | 1.3526 | 69.43 | 8 | 77.9 | 8.6 | 69.6 | 30.6 |
| 2 3 8 | 1.3499 | 69.59 | 8 | 32.4 | 1.5 | 26.7 | 4.5 |
| 1 2 10 | 1.3471 | 69.75 | 8 | 18.8 | 0.5 | 28.9 | 5.3 |

### Limits

As a test, six supercells were drawn from the harmonic phonons' own distribution of displacements, with zero-point motion. This is the rms force that the harmonic constants miss in them, as a share of the whole, at the first of 100, 300 and 600 K where it passes 40%. The test's supercell is smaller than the phonons', and has harmonic constants of its own. A large share need not shift an element's mean frequency much.

| T (K) | All atoms of S9 | B | O | K | Cr |
| --- | --- | --- | --- | --- | --- |
| 600 | 34% | 27% | 37% | 46% | 28% |

Texture, absorption, anomalous scattering and diffuse scattering are left out. The neutron pattern is the nuclei's alone, with no magnetic lines. Neutrons are strongly absorbed by natural B, and that absorption is left out. For K in S9 46% of the rms force isn't harmonic at 600 K, so that element's motion is rough from there. No separate long-range electric term is added to the phonons, so the splitting of longitudinal from transverse optical modes is missing at Γ and rough near it.

## Local structure and the atoms' vibrations of polymorph S9

The phonons here are calculated in the learned interatomic potential that was used for the structure search.

Total scattering and X-ray absorption fine structure see distances between atoms, blurred by vibration. Neighbours tend to move together, so the blur is less than their separate motions would give. For two atoms joined by the unit vector d, the mean square relative displacement is σ² = d·U₁·d + d·U₂·d − 2⟨(d·u₁)(d·u₂)⟩, where U is an atom's own mean square displacement and the last term is summed over all the phonons with their phases.

### Polymorph S9

The phonons are the learned potential's, from a supercell of 2976 atoms and a mesh of 10×8×4 wave vectors. Distances are those of its static structure, with no thermal expansion.

#### Near contacts

Each row is a set of contacts that symmetry makes equal, in the first shell of its two elements. Two elements are listed if their shortest distance is within 1.25 times the larger of their nearest-neighbour distances. A shell ends at the widest gap in their distances that begins within 1.35 times the shortest. σ² is in Å². The last column is the share of the two atoms' separate motion at 300 K that their moving together removes.

| Pair | Length (Å) | In the primitive cell | σ² at 20 K | σ² at 100 K | σ² at 200 K | σ² at 300 K | σ² at 450 K | σ² at 600 K | Correlation |
| --- | --- | --- | --- | --- | --- | --- | --- | --- | --- |
| B–O | 1.325 | 4 | 0.0019 | 0.0019 | 0.0019 | 0.0019 | 0.0020 | 0.0021 | 89% |
| B–O | 1.362 | 4 | 0.0021 | 0.0021 | 0.0021 | 0.0021 | 0.0022 | 0.0024 | 89% |
| B–O | 1.364 | 4 | 0.0021 | 0.0021 | 0.0021 | 0.0021 | 0.0022 | 0.0024 | 89% |
| B–O | 1.402 | 4 | 0.0024 | 0.0024 | 0.0024 | 0.0024 | 0.0026 | 0.0028 | 87% |
| B–O | 1.404 | 4 | 0.0024 | 0.0024 | 0.0024 | 0.0024 | 0.0026 | 0.0029 | 89% |
| B–O | 1.418 | 4 | 0.0025 | 0.0025 | 0.0025 | 0.0025 | 0.0027 | 0.0030 | 89% |
| K–B | 2.972 | 4 | 0.0050 | 0.0057 | 0.0080 | 0.0108 | 0.0151 | 0.0196 | 62% |
| K–B | 2.992 | 4 | 0.0045 | 0.0051 | 0.0070 | 0.0093 | 0.0130 | 0.0168 | 54% |
| K–B | 3.057 | 4 | 0.0055 | 0.0068 | 0.0100 | 0.0136 | 0.0194 | 0.0253 | 49% |
| K–B | 3.083 | 4 | 0.0065 | 0.0091 | 0.0145 | 0.0203 | 0.0294 | 0.0387 | 41% |
| K–B | 3.104 | 4 | 0.0066 | 0.0090 | 0.0142 | 0.0200 | 0.0289 | 0.0380 | 34% |
| K–B | 3.190 | 4 | 0.0066 | 0.0092 | 0.0145 | 0.0204 | 0.0296 | 0.0389 | 25% |
| K–B | 3.233 | 4 | 0.0062 | 0.0082 | 0.0127 | 0.0177 | 0.0254 | 0.0333 | 42% |
| K–B | 3.236 | 4 | 0.0075 | 0.0110 | 0.0179 | 0.0253 | 0.0369 | 0.0486 | 27% |
| Cr–B | 2.355 | 4 | 0.0024 | 0.0025 | 0.0027 | 0.0031 | 0.0039 | 0.0047 | 82% |
| Cr–B | 2.384 | 4 | 0.0026 | 0.0027 | 0.0030 | 0.0034 | 0.0043 | 0.0053 | 81% |
| Cr–B | 2.398 | 4 | 0.0026 | 0.0026 | 0.0029 | 0.0034 | 0.0042 | 0.0051 | 82% |
| K–O | 2.581 | 4 | 0.0049 | 0.0054 | 0.0072 | 0.0096 | 0.0135 | 0.0176 | 57% |
| K–O | 2.606 | 4 | 0.0050 | 0.0062 | 0.0092 | 0.0128 | 0.0183 | 0.0240 | 48% |
| K–O | 2.656 | 4 | 0.0052 | 0.0063 | 0.0094 | 0.0130 | 0.0186 | 0.0244 | 50% |
| K–O | 2.664 | 4 | 0.0067 | 0.0078 | 0.0115 | 0.0159 | 0.0228 | 0.0300 | 67% |
| K–O | 2.667 | 4 | 0.0051 | 0.0062 | 0.0089 | 0.0121 | 0.0172 | 0.0226 | 51% |
| K–O | 2.717 | 4 | 0.0054 | 0.0069 | 0.0102 | 0.0141 | 0.0203 | 0.0266 | 49% |
| K–O | 2.741 | 4 | 0.0071 | 0.0085 | 0.0127 | 0.0178 | 0.0257 | 0.0338 | 53% |
| K–O | 2.744 | 4 | 0.0059 | 0.0072 | 0.0109 | 0.0152 | 0.0219 | 0.0287 | 45% |
| K–O | 2.758 | 4 | 0.0059 | 0.0076 | 0.0117 | 0.0164 | 0.0237 | 0.0311 | 38% |
| K–O | 2.779 | 4 | 0.0082 | 0.0104 | 0.0163 | 0.0231 | 0.0338 | 0.0446 | 44% |
| K–O | 2.810 | 4 | 0.0078 | 0.0096 | 0.0149 | 0.0209 | 0.0304 | 0.0401 | 46% |
| K–O | 2.814 | 4 | 0.0063 | 0.0083 | 0.0131 | 0.0185 | 0.0269 | 0.0354 | 31% |
| K–O | 2.878 | 4 | 0.0068 | 0.0095 | 0.0153 | 0.0217 | 0.0317 | 0.0419 | 29% |
| K–O | 2.882 | 4 | 0.0082 | 0.0122 | 0.0204 | 0.0293 | 0.0430 | 0.0568 | 25% |
| K–O | 2.931 | 4 | 0.0087 | 0.0114 | 0.0183 | 0.0261 | 0.0382 | 0.0505 | 31% |
| K–O | 2.957 | 4 | 0.0075 | 0.0120 | 0.0207 | 0.0299 | 0.0440 | 0.0582 | 15% |
| K–O | 3.012 | 4 | 0.0076 | 0.0113 | 0.0188 | 0.0269 | 0.0395 | 0.0522 | 15% |
| K–O | 3.052 | 4 | 0.0096 | 0.0138 | 0.0230 | 0.0332 | 0.0488 | 0.0646 | 14% |
| K–O | 3.077 | 4 | 0.0091 | 0.0128 | 0.0210 | 0.0301 | 0.0442 | 0.0585 | 18% |
| K–O | 3.131 | 4 | 0.0120 | 0.0203 | 0.0360 | 0.0526 | 0.0780 | 0.1035 | 0% |
| K–O | 3.156 | 4 | 0.0122 | 0.0216 | 0.0386 | 0.0566 | 0.0839 | 0.1114 | 2% |
| K–O | 3.201 | 4 | 0.0090 | 0.0135 | 0.0226 | 0.0325 | 0.0478 | 0.0633 | 15% |
| Cr–O | 1.937 | 4 | 0.0026 | 0.0026 | 0.0028 | 0.0032 | 0.0040 | 0.0049 | 84% |
| Cr–O | 1.957 | 4 | 0.0027 | 0.0027 | 0.0029 | 0.0034 | 0.0042 | 0.0053 | 80% |
| Cr–O | 2.006 | 4 | 0.0029 | 0.0029 | 0.0033 | 0.0038 | 0.0049 | 0.0062 | 80% |
| Cr–O | 2.010 | 4 | 0.0029 | 0.0029 | 0.0033 | 0.0038 | 0.0050 | 0.0062 | 81% |
| Cr–O | 2.065 | 4 | 0.0031 | 0.0033 | 0.0038 | 0.0047 | 0.0062 | 0.0078 | 73% |
| Cr–O | 2.087 | 4 | 0.0033 | 0.0034 | 0.0040 | 0.0050 | 0.0067 | 0.0085 | 74% |

Where a shell is narrow, a measurement sees its thermal σ² and the static variance of its lengths added together. By kind, and split at any gap of over 0.2 Å, these are:

| Pair | Contacts in the primitive cell | Mean length (Å) | Static variance (Å²) | Thermal σ² at 20 K (Å²) | At 300 K | Range of lengths (Å) | Range of σ² at 300 K |
| --- | --- | --- | --- | --- | --- | --- | --- |
| B–O | 24 | 1.379 | 0.0010 | 0.0022 | 0.0023 | 1.325 to 1.418 | 0.0019 to 0.0025 |
| K–B | 32 | 3.108 | 0.0092 | 0.0061 | 0.0172 | 2.972 to 3.236 | 0.0093 to 0.0253 |
| Cr–B | 12 | 2.379 | 0.0003 | 0.0025 | 0.0033 | 2.355 to 2.398 | 0.0031 to 0.0034 |
| K–O | 88 | 2.855 | 0.0331 | 0.0075 | 0.0240 | 2.581 to 3.201 | 0.0096 to 0.0566 |
| Cr–O | 24 | 2.010 | 0.0029 | 0.0029 | 0.0040 | 1.937 to 2.087 | 0.0032 to 0.0050 |

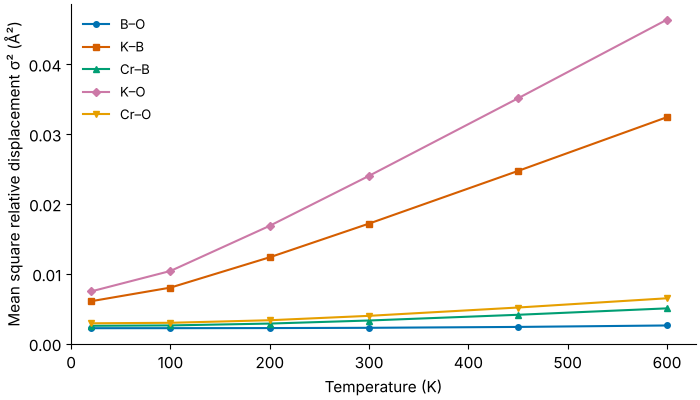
The mean σ² of each kind of near contact in S9. A stiff bond has a small value that rises slowly.

#### Pair distribution

Every pair within 13.5 Å adds a Gaussian of variance σ² at its distance. With ρᵢⱼ(r) the pairs of two elements per Å and per atom, each counted from both of its atoms, ρ the atoms per Å³ and w an element's weight, G(r) = Σ wᵢ·wⱼ·ρᵢⱼ(r)/(⟨w⟩²·r) − 4πr·ρ. Here ρ = 1/14.579. For X-rays w is taken as the atomic number, and for neutrons it is the natural element's scattering length in pymatgen's table. At 300 K, in 1/Å²:

| r (Å) | X-rays | neutrons |
| --- | --- | --- |
| 1.20 | −1.03 | −1.00 |
| 1.30 | −0.48 | 1.53 |
| 1.40 | 0.15 | 4.39 |
| 1.50 | −1.14 | −0.66 |
| 1.60 | −1.38 | −1.38 |
| 1.70 | −1.47 | −1.47 |
| 1.80 | −1.47 | −1.51 |
| 1.90 | 0.03 | −0.66 |
| 2.00 | 1.63 | 0.25 |
| 2.10 | −0.07 | −0.78 |
| 2.20 | −1.55 | −1.55 |
| 2.30 | −0.73 | 0.38 |
| 2.40 | 0.20 | 1.59 |
| 2.50 | −0.67 | −0.24 |
| 2.60 | −0.15 | −0.64 |
| 2.70 | 0.42 | −0.17 |
| 2.80 | 0.43 | 0.21 |
| 2.90 | 0.45 | 1.01 |
| 3.00 | 0.36 | 1.41 |
| 3.10 | −0.14 | 0.77 |
| 3.20 | −0.55 | −0.14 |
| 3.30 | −0.79 | −1.04 |
| 3.40 | −0.83 | −1.48 |
| 3.50 | −0.32 | −1.15 |
| 3.60 | 0.86 | −0.68 |
| 3.70 | 2.02 | −0.43 |
| 3.80 | 1.73 | −0.22 |
| 3.90 | 1.28 | 1.04 |
| 4.00 | 1.17 | 1.27 |
| 4.10 | 0.55 | −0.02 |
| 4.20 | −0.40 | −0.65 |
| 4.30 | −0.72 | −0.52 |
| 4.40 | −0.85 | −0.40 |
| 4.50 | −0.63 | −0.49 |
| 4.60 | 0.13 | −0.36 |
| 4.70 | 0.59 | −0.08 |
| 4.80 | 0.25 | 0.12 |
| 4.90 | −0.46 | 0.07 |
| 5.00 | −0.96 | −0.07 |
| 5.10 | −1.00 | −0.03 |
| 5.20 | −0.74 | 0.23 |
| 5.30 | −0.63 | 0.37 |
| 5.40 | −0.90 | 0.22 |
| 5.50 | −1.23 | 0.05 |
| 5.60 | −1.23 | 0.04 |
| 5.70 | −0.69 | 0.22 |
| 5.80 | 0.07 | 0.34 |
| 5.90 | 0.54 | 0.36 |
| 6.00 | 0.65 | 0.26 |
| 6.10 | 0.67 | 0.18 |
| 6.20 | 0.69 | 0.18 |
| 6.30 | 0.78 | 0.22 |
| 6.40 | 0.90 | 0.17 |
| 6.50 | 1.08 | 0.03 |
| 6.60 | 1.18 | −0.11 |
| 6.70 | 0.79 | −0.22 |
| 6.80 | 0.07 | −0.23 |
| 6.90 | −0.49 | −0.12 |
| 7.00 | −0.60 | 0.00 |
| 7.10 | −0.29 | 0.06 |
| 7.20 | 0.15 | 0.09 |
| 7.30 | 0.33 | 0.12 |
| 7.40 | 0.33 | 0.34 |
| 7.50 | 0.36 | 0.63 |
| 7.60 | 0.18 | 0.57 |
| 7.70 | −0.23 | 0.18 |
| 7.80 | −0.40 | −0.17 |
| 7.90 | −0.39 | −0.46 |
| 8.00 | −0.64 | −0.92 |

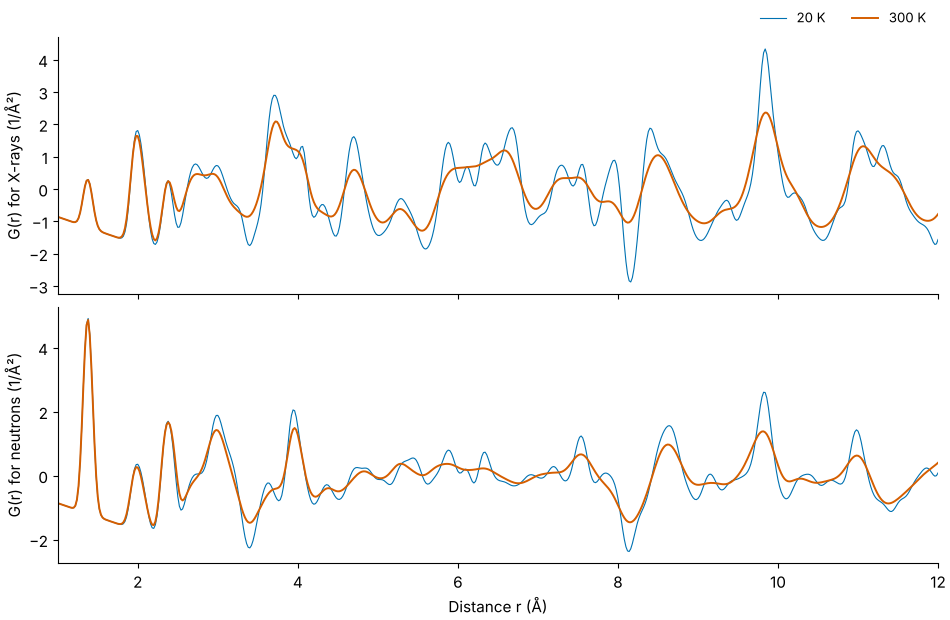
The reduced pair distribution function of S9 at 20 and 300 K, weighted for X-rays and for neutrons. The peaks' widths come from harmonic vibration alone, with no instrument's blur.

#### Kinetic energies and isotopes

An atom's kinetic energy K is half of its share of every mode's energy, and its mean force constant is its mass times its mean square angular frequency. K exceeds the classical 3kT/2 by an amount that, when hot, goes as the force constant over the mass, so among one element's sites the stiffest draws the heavy isotopes most. Modes too soft to count elsewhere are given their classical energy here. For a nominal isotope one unit heavier than the element's mean mass m, whether or not it has one, ln β = (K/kT − 3/2)/(m + 1), to first order in the mass. For the first site below at 300 K that is (89.612/25.852 − 1.5)/(10.81 + 1) = 166.50×10⁻³. Between two phases at equilibrium the difference of their 1000 ln β is the vibrational part of the fractionation, per thousand. In the heaviest elements the nucleus's size matters more.

| Element | Atoms | Nearest neighbour (Å) | K at 20 K (meV) | K at 300 K | K at 600 K | Force constant (N/m) | 1000 ln β at 300 K | At 600 K |
| --- | --- | --- | --- | --- | --- | --- | --- | --- |
| B | 4 | 1.325 | 83.469 | 89.612 | 110.063 | 633 | 166.50 | 53.24 |
| B | 4 | 1.362 | 84.738 | 90.743 | 110.925 | 650 | 170.20 | 54.65 |
| O | 4 | 1.418 | 43.615 | 57.669 | 88.392 | 292 | 42.99 | 12.33 |
| O | 4 | 1.402 | 45.109 | 58.326 | 88.819 | 304 | 44.48 | 12.81 |
| O | 4 | 1.404 | 44.691 | 58.438 | 88.900 | 307 | 44.74 | 12.91 |
| O | 4 | 1.364 | 45.190 | 58.977 | 89.447 | 326 | 45.96 | 13.53 |
| O | 4 | 1.325 | 39.670 | 57.240 | 88.897 | 321 | 42.01 | 12.90 |
| O | 4 | 1.362 | 46.678 | 59.711 | 89.880 | 338 | 47.63 | 14.02 |
| K | 4 | 2.606 | 12.670 | 40.282 | 78.317 | 47 | 1.45 | 0.37 |
| K | 4 | 2.581 | 13.347 | 40.576 | 78.469 | 57 | 1.73 | 0.44 |
| K | 4 | 2.656 | 11.059 | 39.971 | 78.160 | 38 | 1.15 | 0.29 |
| Cr | 4 | 1.937 | 29.321 | 47.564 | 82.238 | 396 | 6.41 | 1.71 |

### Limits

As a test, six supercells were drawn from the harmonic phonons' own distribution of displacements, with zero-point motion. This is the rms force that the harmonic constants miss in them, as a share of the whole, at the first of 100, 300 and 600 K where it passes 40%. The test's supercell is smaller than the phonons', and has harmonic constants of its own. A large share need not shift an element's mean frequency much.

| T (K) | All atoms of S9 | B | O | K | Cr |
| --- | --- | --- | --- | --- | --- |
| 600 | 34% | 27% | 37% | 46% | 28% |

The motion is harmonic, so the peaks are symmetric. These values have no error bar of their own. The potential has no spins, so magnetic order, its heat capacity and its coupling to the lattice are left out. For K in S9 46% of the rms force isn't harmonic at 600 K, so that element's motion is rough from there. No separate long-range electric term is added to the phonons, so the splitting of longitudinal from transverse optical modes is missing at Γ and rough near it. Neutrons are strongly absorbed by natural B, and that absorption is left out.

## Optical properties of K3CrB2O6 in polymorph S9

It is one ordered structure, in space group P212121.

#### Set-up

The cell has 48 atoms, and these vectors in Å, which fix the axes x, y and z and all fractional coordinates: a₁ = (6.2576, 0.0000, 0.0000); a₂ = (0.0000, 7.5515, 0.0000); a₃ = (0.0000, 0.0000, 14.6678). The ground state is that of r²SCAN+rVV10 in VASP, at 600 eV on a 3×3×1 mesh, with 332 valence electrons. A Hubbard U − J of 2.2 eV on the d shell of Cr is added, as calculated in VASP for this composition, chosen within the range tried to match HSE06's moment, and the structure is kept as it was relaxed, without a U and with the relaxation's own spins. The spins are in the lowest collinear order that was found for a cell of 48 atoms, with opposed sublattices.

```
       N       E                     dE             d eps       ncg     rms          rms(c)
DAV:   1     0.788589289343E+04    0.78859E+04   -0.14822E+05  3656   0.190E+03
DAV:   2     0.132313978600E+04   -0.65628E+04   -0.63370E+04  5896   0.108E+03
DAV:   3    -0.272323181600E+03   -0.15955E+04   -0.15022E+04  6704   0.580E+02
DAV:   4    -0.597697885122E+03   -0.32537E+03   -0.31637E+03  6720   0.295E+02
DAV:   5    -0.654056787805E+03   -0.56359E+02   -0.54790E+02  6720   0.123E+02
DAV:   6    -0.667461093812E+03   -0.13404E+02   -0.12835E+02  6720   0.673E+01    0.840E+01
DAV:   7    -0.465540307958E+03    0.20192E+03   -0.25964E+02  6080   0.997E+01    0.343E+01
DAV:   8    -0.471539146285E+03   -0.59988E+01   -0.63395E+01  6592   0.471E+01    0.257E+01
DAV:   9    -0.470245583188E+03    0.12936E+01   -0.22008E+01  6704   0.282E+01    0.155E+01
DAV:  10    -0.469819206299E+03    0.42638E+00   -0.95148E+00  6416   0.160E+01    0.897E+00
DAV:  11    -0.470271759457E+03   -0.45255E+00   -0.27266E+00  6248   0.866E+00    0.300E+00
DAV:  12    -0.470294147927E+03   -0.22388E-01   -0.78378E-01  6016   0.667E+00    0.170E+00
DAV:  13    -0.470330001061E+03   -0.35853E-01   -0.11630E-01  6704   0.263E+00    0.129E+00
DAV:  14    -0.470329220668E+03    0.78039E-03   -0.27847E-02  6600   0.822E-01    0.104E+00
DAV:  15    -0.470346057330E+03   -0.16837E-01   -0.44297E-02  5576   0.102E+00    0.559E-01
DAV:  16    -0.470345948781E+03    0.10855E-03   -0.92077E-03  6232   0.654E-01    0.147E-01
DAV:  17    -0.470346086824E+03   -0.13804E-03   -0.16583E-03  6520   0.264E-01    0.116E-01
DAV:  18    -0.470346345160E+03   -0.25834E-03   -0.37571E-04  5552   0.136E-01    0.665E-02
DAV:  19    -0.470346425641E+03   -0.80481E-04   -0.26773E-04  5432   0.842E-02    0.230E-02
DAV:  20    -0.470346427764E+03   -0.21232E-05   -0.25435E-05  2896   0.619E-02
   1 F= -.47034643E+03 E0= -.47034643E+03  d E =-.700114E-11  mag=     0.0000
```

Its density was then held while many empty bands were found on other meshes. ε₂ is the sum of the squared dipoles of all the vertical transitions at each energy, integrated by tetrahedra, and ε₁ follows from it by the Kramers–Kronig relation. This treats electrons and holes as independent, so it has no excitons, no local fields and no transitions that need a phonon. These are the optical run's main settings.

```
ENCUT = 600
NBANDS = 366
ISMEAR = -5
SIGMA = 0.03
ISPIN = 2
LDAU = True
LDAUL = -1 -1 -1 2
LDAUU = 0.0 0.0 0.0 2.2
METAGGA = R2SCAN
LUSE_VDW = True
BPARAM = 11.95
CPARAM = 0.0093
ICHARG = 11
LOPTICS = True
OMEGAMAX = 120
NEDOS = 12001
CSHIFT = 1e-06
```

#### Convergence

On the 3×2×2 mesh VASP's real part begins with the static tensor:

```
  frequency dependent      REAL DIELECTRIC FUNCTION (independent particle, no local field effects) density-density
     E(ev)        X           Y           Z          XY          YZ          ZX
    0.000000    2.683937    2.756904    2.617936    0.000000    0.000000    0.000000
```

On the 4×3×2 mesh VASP's real part begins with the static tensor:

```
  frequency dependent      REAL DIELECTRIC FUNCTION (independent particle, no local field effects) density-density
     E(ev)        X           Y           Z          XY          YZ          ZX
    0.000000    2.682779    2.750979    2.614377    0.000000    0.000000    0.000000
```

| Mesh | Distinct points | Bands | Complete to (eV) | Least direct gap (eV) | ε₁(0) along x | Along y | Along z | Mean |
| --- | --- | --- | --- | --- | --- | --- | --- | --- |
| 3×2×2 | 8 | 368 | 22.16 | 4.169 | 2.684 | 2.757 | 2.618 | 2.686 |
| 4×3×2 | 12 | 368 | 22.22 | 4.171 | 2.683 | 2.751 | 2.614 | 2.683 |

A run is complete up to its top band's lowest level, measured from the valence top. VASP rounds the number of bands up to suit its processors, so two meshes can have unlike numbers. The finer mesh is the one used from here on. As a check, the static limit was also summed directly from the dipoles at the mesh's points, as ε = 1 + (8π e²/V) Σ w r²/ΔE, where r² is the squared dipole as a mean over x, y and z, with e² = 14.400 eV Å, V = 693.12 Å³ and w each point's weight with its spins. That gives 2.680, against 2.683 from VASP. Up to 20 eV, where both runs are complete, this sum is 2.369 on the coarser mesh and 2.369 on the finer. The table shows how this sum and the oscillator strengths build up with the transitions' energy.

| Up to (eV) | ε₁(0) so far | Electrons' worth of strength |
| --- | --- | --- |
| 5 | 1.046 | 0.49 |
| 6 | 1.171 | 2.51 |
| 7 | 1.329 | 5.86 |
| 8 | 1.481 | 10.18 |
| 9 | 1.615 | 15.07 |
| 10 | 1.755 | 21.45 |
| 11 | 1.866 | 27.56 |
| 12 | 1.955 | 33.50 |
| 14 | 2.087 | 44.50 |
| 16 | 2.164 | 53.22 |
| 18 | 2.252 | 66.03 |
| 20 | 2.369 | 87.40 |
| 22 | 2.490 | 114.16 |
| 24 | 2.600 | 143.62 |
| 26 | 2.643 | 156.76 |
| 28 | 2.658 | 162.28 |
| 30 | 2.664 | 164.69 |
| all | 2.680 | 179.97 |

A complete set of bands would give about the cell's 332 electrons, so 152 are missing, all in transitions above 22.22 eV. One electron's strength at the energy ΔE adds (4π e² ħ²/mV)/ΔE² = 1.99 eV²/ΔE² to the static permittivity. So the permittivity here is too low, by at most 152 × 1.99/22.22² = 0.61, and by less as far as those transitions lie higher.

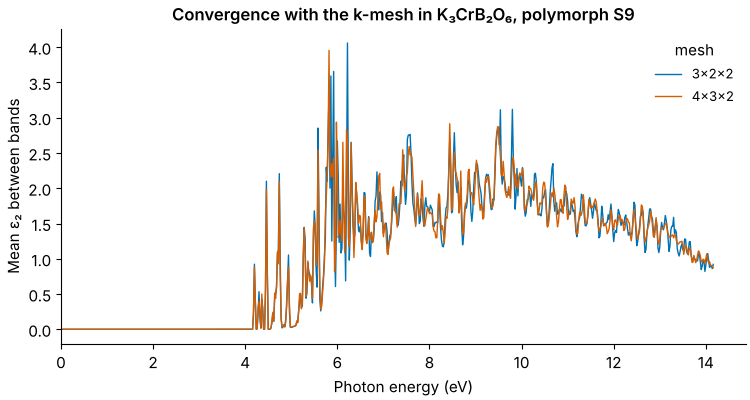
The mean ε₂ of transitions between bands on each k-mesh, as calculated, with no shift and no further smoothing.

#### The gap

The band edges were sought on the finer mesh and in a further run at the held density, at Γ and at the points where the band edges lay without a U. These are VASP's levels in eV round the gap, where the edges and the least direct gap lie. The two spins have the same levels, so either stands for both.

```
 spin component 1
 k-point     2 :       0.0000    0.0000    0.0000
  band No.  band energies     occupation
    165       2.2214      1.00000
    166       2.2407      1.00000
    167       6.4221      0.00000
    168       6.4408      0.00000
 spin component 1
 k-point     1 :       0.0000    0.3333    0.0000
  band No.  band energies     occupation
    165       2.2132      1.00000
    166       2.2321      1.00000
    167       6.4032      0.00000
    168       6.4078      0.00000
```

So r²SCAN+rVV10+U has the valence top at Γ and the conduction bottom at (0, 0.333, 0), and its gap is 6.4032 − 2.2407 = 4.162 eV. The least direct gap is 4.171 eV, at (0, 0.333, 0).

A semilocal functional tends to make gaps too narrow, so the levels were calculated again in the hybrid HSE06, with no U. A gap needs fewer k-points than a spectrum does. It was run at 500 eV on a 2×2×1 mesh, with the points where the band edges lay without a U added at no weight where the mesh lacks them. r²SCAN+U was run first with the same settings and no rVV10, to give the starting orbitals and a gap to compare with.

```
 spin component 1
 k-point     4 :       0.5000    0.5000    0.0000
  band No.  band energies     occupation
    165       2.2485      1.00000
    166       2.2593      1.00000
    167       6.4675      0.00000
    168       6.4701      0.00000
 spin component 1
 k-point     3 :       0.0000    0.5000    0.0000
  band No.  band energies     occupation
    165       2.2250      1.00000
    166       2.2430      1.00000
    167       6.4177      0.00000
    168       6.4186      0.00000
```

Its gap is 6.4177 − 2.2593 = 4.158 eV, and its least direct gap among these few points 4.175 eV. The hybrid then took these settings and cycles.

```
ENCUT = 500
NBANDS = 192
ISPIN = 2
GGA = PE
LHFCALC = True
HFSCREEN = 0.20787
PRECFOCK = Fast
```

```
       N       E                     dE             d eps       ncg     rms          rms(c)
DAV:   1    -0.436227511535E+03   -0.43623E+03   -0.44640E+00  6144   0.148E+01    0.276E+00
DAV:   2    -0.436265221313E+03   -0.37710E-01   -0.30095E-01  7520   0.354E+00    0.278E+00
DAV:   3    -0.436256962006E+03    0.82593E-02   -0.41946E-02  6928   0.135E+00    0.213E+00
DAV:   4    -0.436254314079E+03    0.26479E-02   -0.11638E-02  6080   0.698E-01    0.161E+00
DAV:   5    -0.436253014479E+03    0.12996E-02   -0.14334E-03  2912   0.385E-01    0.120E+00
DAV:   6    -0.436252259096E+03    0.75538E-03   -0.17908E-03  3040   0.360E-01    0.895E-01
DAV:   7    -0.436251871779E+03    0.38732E-03   -0.10500E-03  2400   0.389E-01
   1 F= -.43625187E+03 E0= -.43625187E+03  d E =-.385300E-21  mag=     0.0000
```

These are its levels at every point that was run, in spin 1.

```
 spin component 1
 k-point     1 :       0.0000    0.0000    0.0000
  band No.  band energies     occupation
    165       1.5666      1.00000
    166       1.5890      1.00000
    167       6.7525      0.00000
    168       6.7725      0.00000
 k-point     2 :       0.5000    0.0000    0.0000
  band No.  band energies     occupation
    165       1.5578      1.00000
    166       1.5802      1.00000
    167       6.7695      0.00000
    168       6.7714      0.00000
 k-point     3 :       0.0000    0.5000    0.0000
  band No.  band energies     occupation
    165       1.5569      1.00000
    166       1.5770      1.00000
    167       6.7247      0.00000
    168       6.7248      0.00000
 k-point     4 :       0.5000    0.5000    0.0000
  band No.  band energies     occupation
    165       1.5787      1.00000
    166       1.5930      1.00000
    167       6.7740      0.00000
    168       6.7790      0.00000
 k-point     5 :       0.0000    0.3333    0.0000
  band No.  band energies     occupation
    165       1.5595      1.00000
    166       1.5803      1.00000
    167       6.7304      0.00000
    168       6.7357      0.00000
```

The valence top lies at (0.5, 0.5, 0) and the conduction bottom at (0, 0.5, 0), so the gap is 6.7247 − 1.5930 = 5.132 eV. Among these points the least direct gap is 5.148 eV, at (0, 0.5, 0). At the same settings the hybrid thus changes the gap by +0.973 eV. Those settings, with no rVV10, a lower cutoff and fewer points, take the gap from r²SCAN+rVV10+U's 4.162 to 4.158 eV, which no error bar here covers. Against the gap of the spectrum's own bands, HSE06's lies 5.1317 − 4.1625 = 0.9692 eV higher. Moving all their empty levels up by that puts their least direct gap at 4.171 + 0.969 = 5.14 eV.

For an error bar both were run again on a 2×1×1 mesh. First r²SCAN+U, then HSE06:

```
 spin component 1
 k-point     1 :       0.0000    0.0000    0.0000
  band No.  band energies     occupation
    165       2.2367      1.00000
    166       2.2560      1.00000
    167       6.4434      0.00000
    168       6.4613      0.00000
 spin component 1
 k-point     3 :       0.0000    0.3333    0.0000
  band No.  band energies     occupation
    165       2.2290      1.00000
    166       2.2476      1.00000
    167       6.4256      0.00000
    168       6.4302      0.00000
```

```
 spin component 2
 k-point     3 :       0.0000    0.3333    0.0000
  band No.  band energies     occupation
    165       1.5773      1.00000
    166       1.5982      1.00000
    167       6.7324      0.00000
    168       6.7377      0.00000
 spin component 1
 k-point     3 :       0.0000    0.3333    0.0000
  band No.  band energies     occupation
    165       1.5773      1.00000
    166       1.5981      1.00000
    167       6.7324      0.00000
    168       6.7377      0.00000
```

Here the gaps are 6.4256 − 2.2560 = 4.170 eV and 6.7324 − 1.5982 = 5.134 eV, so the hybrid's change is +0.965 eV. HSE06's gaps on the two meshes differ by |5.1317 − 5.1342| = 0.0025 eV.

Spin–orbit coupling was left out, since without a U no p, d or f shell of arsenic or a heavier element makes up 5% of either band edge.

#### Which transitions are allowed

A transition's oscillator strength along an axis is f = ΔE |r|² / (ħ²/2m), with r the dipole between its two states, read from VASP's file WAVEDER. It is added up over degenerate levels, for one spin. ħ²/2m is 3.810 eV Å². Here and below, physical constants are CODATA's. V1 is the highest filled band and C1 the lowest empty one. Here a transition counts as allowed if f reaches 0.05 along some axis, as forbidden if it stays under 0.001, and as weak in between. These are the lowest at the points of the further run, among those from at most the 11 highest filled bands to at most the 7 lowest empty ones, with r²SCAN+rVV10+U's own energies.

At (0, 0.333, 0):

| ΔE (eV) | From | To | r² along x, y, z (Å²) | f along x | f along y | f along z | Kind |
| --- | --- | --- | --- | --- | --- | --- | --- |
| 4.171 | V1 (Cr d 56% and O p 41%) | C1 (Cr d 79% and O p 13%) | 0.0015, 0.0143, 0.0022 | 0.0016 | 0.0157 | 0.0024 | weak |
| 4.176 | V1 (Cr d 56% and O p 41%) | C2 (Cr d 79% and O p 13%) | 0.0006, 0.0022, 0.0181 | 0.0007 | 0.0024 | 0.0198 | weak |
| 4.190 | V2 (Cr d 56% and O p 41%) | C1 (Cr d 79% and O p 13%) | 0.0004, 0.0028, 0.0069 | 0.0004 | 0.0031 | 0.0075 | weak |
| 4.195 | V2 (Cr d 56% and O p 41%) | C2 (Cr d 79% and O p 13%) | 0.0009, 0.0123, 0.0008 | 0.0010 | 0.0136 | 0.0009 | weak |
| 4.265 | V1 (Cr d 56% and O p 41%) | C3 (Cr d 79% and O p 16%) | 0.0002, 0.0001, 0.0027 | 0.0002 | 0.0001 | 0.0030 | weak |
| 4.275 | V1 (Cr d 56% and O p 41%) | C4 (Cr d 79% and O p 16%) | 0.0017, 0.0074, 0.0003 | 0.0019 | 0.0083 | 0.0003 | weak |
| 4.284 | V2 (Cr d 56% and O p 41%) | C3 (Cr d 79% and O p 16%) | 0.0027, 0.0086, 0.0000 | 0.0030 | 0.0097 | 0.0000 | weak |
| 4.294 | V2 (Cr d 56% and O p 41%) | C4 (Cr d 79% and O p 16%) | 0.0001, 0.0000, 0.0030 | 0.0001 | 0.0000 | 0.0034 | weak |
| 4.349 | V3 (O p 49% and Cr d 48%) | C1 (Cr d 79% and O p 13%) | 0.0014, 0.0021, 0.0004 | 0.0016 | 0.0024 | 0.0004 | weak |
| 4.351 | V4 (O p 51% and Cr d 46%) | C1 (Cr d 79% and O p 13%) | 0.0095, 0.0036, 0.0001 | 0.0108 | 0.0042 | 0.0001 | weak |

At Γ:

| ΔE (eV) | From | To | r² along x, y, z (Å²) | f along x | f along y | f along z | Kind |
| --- | --- | --- | --- | --- | --- | --- | --- |
| 4.181 | V1 (Cr d 56% and O p 42%) | C1 (Cr d 79% and O p 14%) | 0.0009, 0.0118, 0.0000 | 0.0010 | 0.0130 | 0.0000 | weak |
| 4.200 | V1 (Cr d 56% and O p 42%) | C2 (Cr d 80% and O p 15%) | 0.0000, 0.0000, 0.0204 | 0.0000 | 0.0000 | 0.0225 | weak |
| 4.201 | V2 (Cr d 55% and O p 42%) | C1 (Cr d 79% and O p 14%) | 0.0000, 0.0000, 0.0086 | 0.0000 | 0.0000 | 0.0095 | weak |
| 4.219 | V2 (Cr d 55% and O p 42%) | C2 (Cr d 80% and O p 15%) | 0.0002, 0.0077, 0.0000 | 0.0002 | 0.0085 | 0.0000 | weak |
| 4.258 | V1 (Cr d 56% and O p 42%) | C3 (Cr d 78% and O p 16%) | 0.0000, 0.0000, 0.0007 | 0.0000 | 0.0000 | 0.0008 | forbidden |
| 4.276 | V1 (Cr d 56% and O p 42%) | C4 (Cr d 79% and O p 17%) | 0.0032, 0.0079, 0.0000 | 0.0036 | 0.0089 | 0.0000 | weak |
| 4.277 | V2 (Cr d 55% and O p 42%) | C3 (Cr d 78% and O p 16%) | 0.0077, 0.0156, 0.0000 | 0.0087 | 0.0176 | 0.0000 | weak |
| 4.295 | V2 (Cr d 55% and O p 42%) | C4 (Cr d 79% and O p 17%) | 0.0000, 0.0000, 0.0042 | 0.0000 | 0.0000 | 0.0048 | weak |
| 4.357 | V3+4 (O p 51% and Cr d 46%) | C1 (Cr d 79% and O p 14%) | 0.0133, 0.0013, 0.0007 | 0.0152 | 0.0015 | 0.0008 | weak |
| 4.375 | V3+4 (O p 51% and Cr d 46%) | C2 (Cr d 80% and O p 15%) | 0.0074, 0.0010, 0.0001 | 0.0085 | 0.0011 | 0.0001 | weak |

The lowest transition, at (0, 0.333, 0), goes from Cr d 56% and O p 41% to Cr d 79% and O p 13%. It is weak, with f = 0.016 along y. None of the transitions listed is allowed.

#### The spectrum

These are rows of VASP's imaginary part, every 0.1 eV and then every 0.5, on the 4×3×2 mesh, from just under the gap, before any shift.

```
  frequency dependent IMAGINARY DIELECTRIC FUNCTION (independent particle, no local field effects) density-density
     E(ev)      X         Y         Z        XY        YZ        ZX
    3.900000    0.000000    0.000000    0.000000    0.000000    0.000000    0.000000
    4.000000    0.000000    0.000000    0.000000    0.000000    0.000000    0.000000
    4.100000    0.000000    0.000000    0.000000    0.000000    0.000000    0.000000
    4.200000    0.084281    1.284231    1.575137    0.000000    0.000000    0.000000
    4.300000    0.212072    0.523678    0.336754    0.000000    0.000000    0.000000
    4.400000    0.000000    0.000000    0.000000    0.000000    0.000000    0.000000
    4.500000    0.000000    0.000000    0.000000    0.000000    0.000000    0.000000
    4.600000    0.367042    0.302687    0.198089    0.000000    0.000000    0.000000
    4.700000    0.348597    2.934742    0.699326    0.000000    0.000000    0.000000
    4.800000    0.017919    0.035730    0.027890    0.000000    0.000000    0.000000
    4.900000    0.295272    0.533303    0.382684    0.000000    0.000000    0.000000
    5.000000    0.035130    0.024766    0.026589    0.000000    0.000000    0.000000
    5.100000    0.064284    0.049994    0.051200    0.000000    0.000000    0.000000
    5.200000    0.836869    0.293501    0.417355    0.000000    0.000000    0.000000
    5.300000    1.255650    1.023969    0.916659    0.000000    0.000000    0.000000
    5.400000    0.895103    0.641364    0.474056    0.000000    0.000000    0.000000
    5.500000    1.811548    1.110502    1.149489    0.000000    0.000000    0.000000
    5.600000    0.413158    1.916943    1.479029    0.000000    0.000000    0.000000
    5.700000    1.157731    0.502132    0.428398    0.000000    0.000000    0.000000
    5.800000    2.519645    2.859276    2.182342    0.000000    0.000000    0.000000
    5.900000    1.878020    1.335120    2.957227    0.000000    0.000000    0.000000
    6.000000    3.523561    1.771520    1.607800    0.000000    0.000000    0.000000
    6.100000    2.220608    1.018061    0.394096    0.000000    0.000000    0.000000
    6.200000    2.274185    3.236255    3.079736    0.000000    0.000000    0.000000
    6.300000    2.862976    3.779540    1.743918    0.000000    0.000000    0.000000
    6.400000    2.656150    2.288312    1.619585    0.000000    0.000000    0.000000
    6.500000    2.126295    1.378478    1.442850    0.000000    0.000000    0.000000
    6.600000    2.136928    1.432429    2.351401    0.000000    0.000000    0.000000
    6.700000    1.772884    1.180035    0.724259    0.000000    0.000000    0.000000
    6.800000    2.042182    1.514172    1.028075    0.000000    0.000000    0.000000
    6.900000    2.476405    2.327679    1.697246    0.000000    0.000000    0.000000
    7.000000    1.541763    1.364933    0.996530    0.000000    0.000000    0.000000
    7.100000    1.050858    0.927927    0.961185    0.000000    0.000000    0.000000
    7.200000    2.420588    1.941913    1.602545    0.000000    0.000000    0.000000
    7.300000    1.454363    1.561172    1.176863    0.000000    0.000000    0.000000
    7.400000    1.807923    2.034651    2.153625    0.000000    0.000000    0.000000
    7.500000    2.178885    2.052041    2.402564    0.000000    0.000000    0.000000
    7.600000    2.320753    2.361931    2.797378    0.000000    0.000000    0.000000
    7.700000    1.187529    1.545226    1.586466    0.000000    0.000000    0.000000
    7.800000    1.351603    2.253305    1.219189    0.000000    0.000000    0.000000
    7.900000    1.446202    1.933114    1.070279    0.000000    0.000000    0.000000
    8.000000    1.383141    2.002220    1.527062    0.000000    0.000000    0.000000
    8.100000    1.651735    1.266976    1.256931    0.000000    0.000000    0.000000
    8.200000    1.764161    2.143986    1.943602    0.000000    0.000000    0.000000
    8.300000    1.329487    1.640163    1.166603    0.000000    0.000000    0.000000
    8.400000    1.472246    2.406131    1.274270    0.000000    0.000000    0.000000
    8.500000    1.763339    1.874995    1.462503    0.000000    0.000000    0.000000
    8.600000    1.898318    2.786458    1.602047    0.000000    0.000000    0.000000
    8.700000    1.489463    1.789760    1.579742    0.000000    0.000000    0.000000
    8.800000    1.629205    2.063572    1.625237    0.000000    0.000000    0.000000
    8.900000    1.814018    2.022128    1.971762    0.000000    0.000000    0.000000
    9.000000    1.858189    2.407287    2.275071    0.000000    0.000000    0.000000
    9.100000    1.458903    1.976775    1.532339    0.000000    0.000000    0.000000
    9.200000    1.806045    2.161543    1.913607    0.000000    0.000000    0.000000
    9.300000    1.979479    2.267822    1.927051    0.000000    0.000000    0.000000
    9.400000    1.515406    1.956412    1.975554    0.000000    0.000000    0.000000
    9.500000    2.214968    2.862560    3.691715    0.000000    0.000000    0.000000
    9.600000    2.188142    2.238908    2.952674    0.000000    0.000000    0.000000
    9.700000    2.083124    1.658931    1.953621    0.000000    0.000000    0.000000
    9.800000    2.382476    2.465538    2.147454    0.000000    0.000000    0.000000
    9.900000    1.846206    1.891307    2.139221    0.000000    0.000000    0.000000
   10.000000    2.616989    2.061609    1.907710    0.000000    0.000000    0.000000
   10.100000    1.600235    1.975843    1.835675    0.000000    0.000000    0.000000
   10.200000    1.919732    1.868650    2.176643    0.000000    0.000000    0.000000
   10.300000    1.603860    1.722478    2.872103    0.000000    0.000000    0.000000
   10.400000    1.545764    1.947655    1.936346    0.000000    0.000000    0.000000
   10.500000    1.944736    1.952246    2.365369    0.000000    0.000000    0.000000
   10.600000    1.540296    1.640959    1.628235    0.000000    0.000000    0.000000
   10.700000    1.654259    2.028093    2.447700    0.000000    0.000000    0.000000
   10.800000    1.475260    1.534743    1.570533    0.000000    0.000000    0.000000
   10.900000    1.620085    1.537952    1.738300    0.000000    0.000000    0.000000
   11.000000    1.333014    1.422158    1.822589    0.000000    0.000000    0.000000
   11.100000    1.407826    1.894883    2.077504    0.000000    0.000000    0.000000
   11.200000    1.252117    1.487526    1.345332    0.000000    0.000000    0.000000
   11.300000    1.499504    1.569612    1.858488    0.000000    0.000000    0.000000
   11.400000    1.781365    1.218731    1.518575    0.000000    0.000000    0.000000
   11.500000    1.471114    1.788807    1.801223    0.000000    0.000000    0.000000
   11.600000    1.797749    1.676012    2.043765    0.000000    0.000000    0.000000
   11.700000    1.271450    1.269745    1.690002    0.000000    0.000000    0.000000
   11.800000    1.462675    1.419692    1.543856    0.000000    0.000000    0.000000
   11.900000    1.482881    1.287391    1.519077    0.000000    0.000000    0.000000
   12.000000    1.439680    1.158758    1.520408    0.000000    0.000000    0.000000
   12.100000    1.557732    1.339964    1.877870    0.000000    0.000000    0.000000
   12.200000    1.518558    1.264367    1.801692    0.000000    0.000000    0.000000
   12.300000    1.483906    1.300084    1.935674    0.000000    0.000000    0.000000
   12.400000    1.408950    1.106615    1.488271    0.000000    0.000000    0.000000
   12.500000    1.434279    1.171664    1.486475    0.000000    0.000000    0.000000
   12.600000    1.492727    1.486855    2.279131    0.000000    0.000000    0.000000
   12.700000    1.302535    1.182305    1.347744    0.000000    0.000000    0.000000
   12.800000    1.575084    1.582098    1.919628    0.000000    0.000000    0.000000
   12.900000    1.507965    1.383046    1.438560    0.000000    0.000000    0.000000
   13.000000    1.216433    1.221653    1.417001    0.000000    0.000000    0.000000
   13.100000    1.466905    1.289205    1.616131    0.000000    0.000000    0.000000
   13.200000    1.383713    1.303748    1.247534    0.000000    0.000000    0.000000
   13.300000    1.416825    1.132740    1.288154    0.000000    0.000000    0.000000
   13.400000    1.057374    1.281863    1.284615    0.000000    0.000000    0.000000
   13.500000    1.263221    1.031221    1.261892    0.000000    0.000000    0.000000
   13.600000    1.026050    1.072268    1.300098    0.000000    0.000000    0.000000
   13.700000    0.853982    0.904415    1.065614    0.000000    0.000000    0.000000
   13.800000    0.888881    1.010549    1.028153    0.000000    0.000000    0.000000
   13.900000    0.942587    0.918544    1.025408    0.000000    0.000000    0.000000
   14.000000    1.045093    0.990106    0.949811    0.000000    0.000000    0.000000
   14.100000    0.839031    0.964541    0.902288    0.000000    0.000000    0.000000
   14.500000    0.880217    0.817834    0.823098    0.000000    0.000000    0.000000
   15.000000    0.811845    0.946246    0.834041    0.000000    0.000000    0.000000
   15.500000    0.886278    1.065775    0.829122    0.000000    0.000000    0.000000
   16.000000    0.960174    1.270028    0.910613    0.000000    0.000000    0.000000
   16.500000    1.037099    1.064963    0.939422    0.000000    0.000000    0.000000
   17.000000    1.188231    1.430551    1.052136    0.000000    0.000000    0.000000
   17.500000    1.169912    1.237508    1.193914    0.000000    0.000000    0.000000
   18.000000    1.538031    1.411903    1.290897    0.000000    0.000000    0.000000
   18.500000    1.762491    1.743192    1.134171    0.000000    0.000000    0.000000
   19.000000    1.835295    1.814543    1.390226    0.000000    0.000000    0.000000
   19.500000    2.067277    1.937435    1.247711    0.000000    0.000000    0.000000
   20.000000    1.832057    1.977603    1.424749    0.000000    0.000000    0.000000
   20.500000    2.328847    2.160947    1.932482    0.000000    0.000000    0.000000
   21.000000    2.065828    2.010826    2.213722    0.000000    0.000000    0.000000
   21.500000    1.958277    1.976994    2.210951    0.000000    0.000000    0.000000
   22.000000    1.670175    1.771413    1.987868    0.000000    0.000000    0.000000
```

Every transition under 30 eV was moved up by the 0.969 eV that brings the gap to HSE06's, with its dipole kept, and ε₁ was found again. That takes the mean static permittivity from 2.68 to 2.54, with principal values from 2.48 to 2.60.

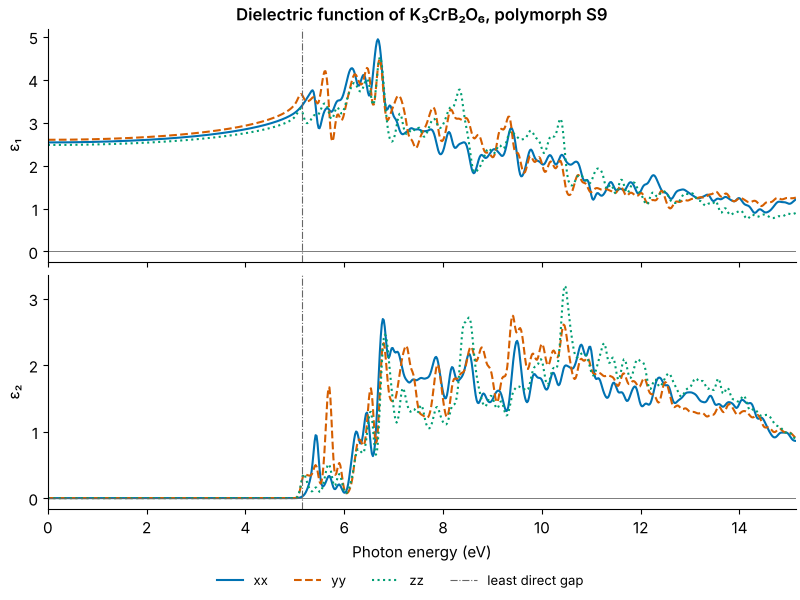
The real (top) and imaginary (bottom) diagonal parts of the dielectric tensor from independent transitions in r²SCAN+rVV10+U, moved up by 0.97 eV to HSE06's gap, smoothed by 0.05 eV.

The table gives the tensor that results, in the axes above, each value as a mean over 0.02 eV. The complex index is n + ik = √ε, the absorption coefficient is α = 4πk/λ, and the reflectance face on is |(√ε − 1)/(√ε + 1)|². In the table n, k and α are those of the mean of the tensor's diagonal, and R is the mean over its three principal polarisations.

| Energy (eV) | ε₁ xx | ε₁ yy | ε₁ zz | ε₂ xx | ε₂ yy | ε₂ zz | n | k | α (1/µm) | R (%) |
| --- | --- | --- | --- | --- | --- | --- | --- | --- | --- | --- |
| 0.0 | 2.54 | 2.60 | 2.48 | 0.00 | 0.00 | 0.00 | 1.593 | 0.000 | 0.00 | 5.2 |
| 0.5 | 2.54 | 2.60 | 2.48 | 0.00 | 0.00 | 0.00 | 1.594 | 0.000 | 0.00 | 5.2 |
| 1.0 | 2.55 | 2.61 | 2.49 | 0.00 | 0.00 | 0.00 | 1.598 | 0.000 | 0.00 | 5.3 |
| 1.5 | 2.57 | 2.63 | 2.51 | 0.00 | 0.00 | 0.00 | 1.603 | 0.000 | 0.00 | 5.4 |
| 2.0 | 2.60 | 2.66 | 2.53 | 0.00 | 0.00 | 0.00 | 1.612 | 0.000 | 0.00 | 5.5 |
| 2.5 | 2.63 | 2.70 | 2.57 | 0.00 | 0.00 | 0.00 | 1.623 | 0.000 | 0.00 | 5.6 |
| 3.0 | 2.68 | 2.76 | 2.61 | 0.00 | 0.00 | 0.00 | 1.638 | 0.000 | 0.00 | 5.9 |
| 3.5 | 2.75 | 2.83 | 2.67 | 0.00 | 0.00 | 0.00 | 1.658 | 0.000 | 0.00 | 6.1 |
| 4.0 | 2.84 | 2.93 | 2.75 | 0.00 | 0.00 | 0.00 | 1.686 | 0.000 | 0.00 | 6.5 |
| 4.2 | 2.89 | 2.98 | 2.79 | 0.00 | 0.00 | 0.00 | 1.700 | 0.000 | 0.00 | 6.7 |
| 4.3 | 2.92 | 3.01 | 2.82 | 0.00 | 0.00 | 0.00 | 1.707 | 0.000 | 0.00 | 6.8 |
| 4.4 | 2.95 | 3.04 | 2.84 | 0.00 | 0.00 | 0.00 | 1.716 | 0.000 | 0.00 | 6.9 |
| 4.5 | 2.98 | 3.08 | 2.87 | 0.00 | 0.00 | 0.00 | 1.725 | 0.000 | 0.00 | 7.1 |
| 4.6 | 3.01 | 3.12 | 2.90 | 0.00 | 0.00 | 0.00 | 1.736 | 0.000 | 0.00 | 7.2 |
| 4.7 | 3.05 | 3.17 | 2.94 | 0.00 | 0.00 | 0.00 | 1.748 | 0.000 | 0.00 | 7.4 |
| 4.8 | 3.10 | 3.23 | 2.98 | 0.00 | 0.00 | 0.00 | 1.762 | 0.000 | 0.00 | 7.6 |
| 4.9 | 3.16 | 3.30 | 3.04 | 0.00 | 0.00 | 0.00 | 1.779 | 0.000 | 0.00 | 7.9 |
| 5.0 | 3.22 | 3.41 | 3.12 | 0.00 | 0.00 | 0.00 | 1.803 | 0.000 | 0.00 | 8.2 |
| 5.1 | 3.33 | 3.64 | 3.32 | 0.00 | 0.00 | 0.00 | 1.852 | 0.000 | 0.00 | 8.9 |
| 5.2 | 3.44 | 3.13 | 2.60 | 0.01 | 0.25 | 0.29 | 1.750 | 0.053 | 2.79 | 7.5 |
| 5.3 | 3.74 | 3.46 | 2.92 | 0.06 | 0.14 | 0.10 | 1.837 | 0.028 | 1.50 | 8.7 |
| 5.4 | 4.72 | 4.14 | 3.38 | 0.50 | 0.31 | 0.12 | 2.022 | 0.076 | 4.18 | 11.4 |
| 5.5 | 2.81 | 3.50 | 3.21 | 0.00 | 0.00 | 0.00 | 1.781 | 0.000 | 0.00 | 7.9 |
| 5.6 | 3.25 | 4.41 | 3.58 | 0.14 | 0.52 | 0.33 | 1.937 | 0.085 | 4.81 | 10.2 |
| 5.7 | 3.42 | 3.31 | 3.25 | 0.62 | 3.17 | 0.89 | 1.872 | 0.417 | 24.08 | 11.8 |
| 5.8 | 3.38 | 2.87 | 3.23 | 0.05 | 0.05 | 0.05 | 1.778 | 0.014 | 0.80 | 7.8 |
| 5.9 | 3.47 | 3.22 | 3.32 | 0.40 | 1.17 | 0.80 | 1.840 | 0.216 | 12.89 | 9.4 |
| 6.0 | 3.71 | 3.26 | 3.35 | 0.04 | 0.03 | 0.03 | 1.855 | 0.010 | 0.59 | 9.0 |
| 6.1 | 4.27 | 3.70 | 3.70 | 0.12 | 0.08 | 0.11 | 1.973 | 0.026 | 1.63 | 10.7 |
| 6.2 | 4.41 | 4.29 | 4.02 | 0.55 | 0.23 | 0.23 | 2.060 | 0.081 | 5.09 | 12.1 |
| 6.3 | 3.57 | 4.06 | 3.78 | 0.44 | 0.74 | 0.57 | 1.956 | 0.149 | 9.48 | 10.7 |
| 6.4 | 4.10 | 3.89 | 3.81 | 0.97 | 0.62 | 0.62 | 1.992 | 0.186 | 12.04 | 11.3 |
| 6.5 | 3.02 | 4.27 | 3.90 | 1.01 | 1.42 | 1.06 | 1.953 | 0.298 | 19.61 | 11.3 |
| 6.6 | 4.31 | 2.71 | 2.87 | 0.40 | 0.51 | 0.39 | 1.819 | 0.119 | 7.98 | 8.5 |
| 6.7 | 5.42 | 4.84 | 4.69 | 2.20 | 0.94 | 0.77 | 2.251 | 0.290 | 19.68 | 15.5 |
| 6.8 | 3.18 | 3.16 | 3.28 | 3.38 | 2.76 | 3.05 | 1.954 | 0.784 | 54.03 | 16.3 |
| 6.9 | 3.05 | 2.58 | 2.14 | 1.30 | 1.40 | 1.97 | 1.674 | 0.465 | 32.49 | 9.4 |
| 7.0 | 2.72 | 3.25 | 2.52 | 1.45 | 1.31 | 1.24 | 1.726 | 0.387 | 27.44 | 9.0 |
| 7.1 | 2.57 | 3.29 | 3.03 | 2.60 | 2.33 | 1.39 | 1.817 | 0.579 | 41.68 | 12.3 |
| 7.2 | 2.24 | 2.70 | 2.13 | 1.96 | 2.05 | 1.74 | 1.642 | 0.584 | 42.58 | 10.3 |
| 7.3 | 2.34 | 2.04 | 2.56 | 1.66 | 2.20 | 1.43 | 1.615 | 0.546 | 40.36 | 9.7 |
| 7.4 | 2.54 | 2.48 | 2.84 | 1.77 | 2.23 | 1.50 | 1.705 | 0.538 | 40.34 | 10.5 |
| 7.5 | 2.77 | 2.53 | 2.89 | 1.64 | 1.10 | 0.79 | 1.688 | 0.348 | 26.47 | 8.2 |
| 7.6 | 2.73 | 2.78 | 2.37 | 1.64 | 1.19 | 0.91 | 1.663 | 0.375 | 28.87 | 8.0 |
| 7.7 | 2.73 | 3.00 | 2.90 | 1.83 | 1.20 | 1.04 | 1.740 | 0.390 | 30.40 | 9.3 |
| 7.8 | 2.75 | 3.31 | 3.13 | 2.05 | 1.55 | 1.19 | 1.806 | 0.442 | 34.96 | 10.6 |
| 7.9 | 2.11 | 2.72 | 2.72 | 2.07 | 2.32 | 1.42 | 1.687 | 0.574 | 45.98 | 10.8 |
| 8.0 | 2.33 | 2.64 | 3.00 | 1.65 | 1.57 | 1.20 | 1.687 | 0.436 | 35.32 | 9.1 |
| 8.1 | 2.95 | 3.12 | 3.27 | 1.57 | 1.08 | 1.06 | 1.798 | 0.344 | 28.23 | 9.6 |
| 8.2 | 2.26 | 3.16 | 3.16 | 2.12 | 1.94 | 1.55 | 1.772 | 0.528 | 43.86 | 11.2 |
| 8.3 | 2.59 | 3.21 | 3.74 | 1.74 | 1.69 | 1.63 | 1.841 | 0.458 | 38.50 | 11.2 |
| 8.4 | 2.45 | 2.89 | 3.21 | 1.77 | 1.87 | 3.37 | 1.808 | 0.646 | 55.03 | 12.8 |
| 8.5 | 2.47 | 3.16 | 3.06 | 2.19 | 2.23 | 2.69 | 1.822 | 0.651 | 56.07 | 13.1 |
| 8.6 | 1.66 | 2.54 | 1.69 | 1.98 | 2.50 | 2.43 | 1.580 | 0.729 | 63.52 | 12.2 |
| 8.7 | 2.13 | 2.94 | 2.02 | 1.41 | 2.18 | 1.89 | 1.635 | 0.558 | 49.23 | 9.9 |
| 8.8 | 2.38 | 2.51 | 2.19 | 1.81 | 2.58 | 1.59 | 1.650 | 0.604 | 53.89 | 10.6 |
| 8.9 | 2.22 | 2.41 | 2.60 | 1.43 | 1.88 | 1.52 | 1.628 | 0.495 | 44.62 | 9.0 |
| 9.0 | 2.42 | 2.11 | 2.31 | 1.42 | 1.92 | 1.60 | 1.595 | 0.517 | 47.13 | 9.0 |
| 9.1 | 2.30 | 2.57 | 2.39 | 1.65 | 1.18 | 1.18 | 1.609 | 0.415 | 38.27 | 7.9 |
| 9.2 | 2.06 | 2.69 | 2.11 | 1.57 | 2.02 | 1.59 | 1.605 | 0.538 | 50.18 | 9.2 |
| 9.3 | 2.50 | 3.24 | 2.68 | 1.12 | 1.68 | 1.12 | 1.718 | 0.380 | 35.84 | 8.7 |
| 9.4 | 3.13 | 2.96 | 2.93 | 2.21 | 3.82 | 1.85 | 1.871 | 0.701 | 66.83 | 14.4 |
| 9.5 | 2.45 | 2.59 | 2.72 | 3.15 | 2.29 | 1.82 | 1.751 | 0.692 | 66.60 | 13.1 |
| 9.6 | 1.59 | 1.70 | 2.57 | 1.67 | 2.36 | 1.52 | 1.523 | 0.608 | 59.12 | 10.0 |
| 9.7 | 2.04 | 2.01 | 2.64 | 1.21 | 1.48 | 1.38 | 1.555 | 0.436 | 42.87 | 7.5 |
| 9.8 | 2.55 | 2.30 | 2.97 | 1.96 | 2.36 | 1.94 | 1.724 | 0.605 | 60.08 | 11.6 |
| 9.9 | 2.09 | 2.07 | 2.51 | 1.76 | 1.92 | 1.97 | 1.602 | 0.587 | 58.90 | 10.0 |
| 10.0 | 1.98 | 2.01 | 2.27 | 1.92 | 2.62 | 2.43 | 1.613 | 0.720 | 73.00 | 12.2 |
| 10.1 | 2.14 | 1.78 | 2.41 | 1.61 | 1.99 | 1.66 | 1.557 | 0.563 | 57.68 | 9.3 |
| 10.2 | 2.25 | 2.18 | 2.74 | 2.00 | 2.31 | 2.02 | 1.669 | 0.632 | 65.36 | 11.4 |
| 10.3 | 1.86 | 1.78 | 2.61 | 1.68 | 1.98 | 1.83 | 1.558 | 0.588 | 61.34 | 9.7 |
| 10.4 | 2.41 | 2.36 | 3.50 | 1.80 | 2.72 | 2.86 | 1.796 | 0.686 | 72.29 | 13.3 |
| 10.5 | 1.95 | 1.23 | 1.55 | 1.89 | 2.39 | 3.32 | 1.510 | 0.840 | 89.35 | 13.9 |
| 10.6 | 1.85 | 1.24 | 1.42 | 1.85 | 1.91 | 2.50 | 1.428 | 0.731 | 78.52 | 11.3 |
| 10.7 | 1.98 | 1.71 | 1.77 | 2.06 | 1.75 | 2.09 | 1.500 | 0.656 | 71.09 | 10.2 |
| 10.8 | 1.70 | 1.39 | 1.77 | 2.56 | 2.26 | 2.23 | 1.496 | 0.786 | 86.05 | 12.7 |
| 10.9 | 1.70 | 1.76 | 1.69 | 1.89 | 2.16 | 2.17 | 1.485 | 0.698 | 77.07 | 10.8 |
| 11.0 | 0.93 | 1.29 | 1.58 | 2.86 | 1.81 | 1.82 | 1.373 | 0.787 | 87.71 | 12.2 |
| 11.1 | 1.55 | 1.51 | 2.01 | 1.67 | 1.84 | 1.90 | 1.442 | 0.625 | 70.33 | 9.3 |
| 11.2 | 1.17 | 1.41 | 1.87 | 1.71 | 1.91 | 2.07 | 1.396 | 0.679 | 77.12 | 10.1 |
| 11.3 | 1.32 | 1.49 | 1.01 | 1.55 | 1.85 | 2.34 | 1.336 | 0.715 | 81.92 | 10.6 |
| 11.4 | 1.71 | 1.40 | 1.76 | 1.64 | 1.71 | 1.99 | 1.420 | 0.627 | 72.50 | 9.2 |
| 11.5 | 1.24 | 1.18 | 1.02 | 1.67 | 1.74 | 1.90 | 1.276 | 0.694 | 80.86 | 9.9 |
| 11.6 | 1.55 | 1.66 | 1.86 | 1.65 | 1.86 | 1.90 | 1.442 | 0.625 | 73.50 | 9.2 |
| 11.7 | 1.34 | 1.17 | 1.22 | 1.38 | 1.89 | 2.27 | 1.317 | 0.703 | 83.31 | 10.1 |
| 11.8 | 1.67 | 1.53 | 1.63 | 1.66 | 1.80 | 1.85 | 1.415 | 0.626 | 74.87 | 9.1 |
| 11.9 | 1.49 | 1.37 | 1.77 | 1.86 | 1.85 | 2.23 | 1.424 | 0.696 | 83.89 | 10.4 |
| 12.0 | 1.38 | 1.50 | 1.39 | 1.30 | 1.60 | 2.01 | 1.341 | 0.611 | 74.34 | 8.4 |
| 12.1 | 1.62 | 1.13 | 1.06 | 1.52 | 1.89 | 2.08 | 1.323 | 0.692 | 84.88 | 10.2 |
| 12.2 | 1.82 | 1.26 | 1.48 | 1.33 | 1.54 | 1.51 | 1.347 | 0.543 | 67.14 | 7.3 |
| 12.3 | 1.90 | 1.17 | 1.33 | 1.87 | 1.64 | 1.92 | 1.378 | 0.657 | 81.90 | 9.6 |
| 12.4 | 1.56 | 1.57 | 1.46 | 1.85 | 1.34 | 1.55 | 1.365 | 0.578 | 72.67 | 7.9 |
| 12.5 | 1.48 | 1.15 | 1.36 | 1.58 | 1.83 | 1.79 | 1.326 | 0.654 | 82.80 | 9.2 |
| 12.6 | 1.12 | 0.85 | 1.10 | 1.68 | 1.57 | 1.96 | 1.233 | 0.704 | 89.95 | 10.1 |
| 12.7 | 1.44 | 1.26 | 1.17 | 1.41 | 1.39 | 1.70 | 1.278 | 0.587 | 75.56 | 7.7 |
| 12.8 | 1.42 | 1.08 | 1.15 | 1.52 | 1.41 | 1.49 | 1.251 | 0.590 | 76.50 | 7.6 |
| 12.9 | 1.49 | 1.26 | 1.43 | 1.65 | 1.50 | 1.72 | 1.328 | 0.610 | 79.81 | 8.3 |
| 13.0 | 1.40 | 1.24 | 1.33 | 1.63 | 1.32 | 1.69 | 1.295 | 0.597 | 78.68 | 7.9 |
| 13.1 | 1.30 | 1.20 | 1.26 | 1.58 | 1.33 | 1.93 | 1.284 | 0.628 | 83.42 | 8.5 |
| 13.2 | 1.25 | 1.28 | 1.19 | 1.37 | 1.26 | 1.60 | 1.249 | 0.565 | 75.56 | 7.1 |
| 13.3 | 1.25 | 1.20 | 0.93 | 1.44 | 1.31 | 1.80 | 1.228 | 0.616 | 83.08 | 8.2 |
| 13.4 | 1.37 | 1.40 | 1.24 | 1.70 | 1.38 | 1.85 | 1.313 | 0.625 | 84.89 | 8.5 |
| 13.5 | 1.15 | 1.43 | 1.23 | 1.31 | 1.21 | 1.40 | 1.245 | 0.525 | 71.88 | 6.4 |
| 13.6 | 1.16 | 1.22 | 0.63 | 1.56 | 1.50 | 1.93 | 1.213 | 0.686 | 94.50 | 9.9 |
| 13.7 | 1.32 | 1.39 | 1.17 | 1.40 | 1.25 | 1.55 | 1.265 | 0.554 | 76.97 | 7.0 |
| 13.8 | 1.14 | 1.17 | 0.65 | 1.46 | 1.53 | 1.62 | 1.186 | 0.648 | 90.64 | 9.0 |
| 13.9 | 1.03 | 1.08 | 0.90 | 1.50 | 1.39 | 1.66 | 1.187 | 0.637 | 89.79 | 8.5 |
| 14.0 | 1.35 | 1.28 | 0.95 | 1.54 | 1.28 | 1.46 | 1.236 | 0.576 | 81.75 | 7.4 |
| 14.1 | 1.08 | 1.21 | 0.82 | 1.47 | 1.33 | 1.71 | 1.196 | 0.628 | 89.73 | 8.4 |
| 14.2 | 1.11 | 1.11 | 0.82 | 1.40 | 1.26 | 1.26 | 1.156 | 0.566 | 81.51 | 7.0 |
| 14.3 | 0.82 | 1.22 | 0.85 | 1.34 | 1.22 | 1.45 | 1.144 | 0.585 | 84.73 | 7.5 |
| 14.4 | 1.08 | 1.07 | 0.82 | 1.18 | 1.31 | 1.20 | 1.134 | 0.543 | 79.32 | 6.5 |
| 14.5 | 0.90 | 1.15 | 0.91 | 1.14 | 0.98 | 1.19 | 1.111 | 0.497 | 72.97 | 5.6 |
| 14.6 | 0.95 | 1.19 | 0.85 | 1.01 | 1.09 | 1.21 | 1.116 | 0.495 | 73.24 | 5.6 |
| 14.7 | 1.08 | 1.23 | 0.82 | 0.91 | 0.97 | 1.13 | 1.116 | 0.450 | 67.01 | 4.8 |
| 14.8 | 1.21 | 1.27 | 0.87 | 1.02 | 1.13 | 1.11 | 1.157 | 0.469 | 70.32 | 5.2 |
| 14.9 | 1.17 | 1.25 | 0.82 | 0.95 | 0.99 | 0.97 | 1.126 | 0.432 | 65.28 | 4.5 |
| 15.0 | 1.05 | 1.22 | 0.89 | 0.98 | 1.04 | 1.05 | 1.123 | 0.456 | 69.34 | 4.8 |
| 15.1 | 1.19 | 1.22 | 0.87 | 0.85 | 0.95 | 0.89 | 1.120 | 0.401 | 61.38 | 3.9 |
| 15.5 | 1.28 | 1.42 | 1.04 | 0.82 | 0.77 | 0.76 | 1.166 | 0.335 | 52.67 | 3.0 |
| 16.0 | 1.42 | 1.50 | 1.20 | 0.82 | 0.90 | 0.82 | 1.222 | 0.345 | 56.03 | 3.4 |
| 16.5 | 1.53 | 1.67 | 1.46 | 0.88 | 1.03 | 0.82 | 1.296 | 0.352 | 58.81 | 3.9 |
| 17.0 | 1.60 | 1.59 | 1.46 | 0.95 | 1.24 | 0.90 | 1.306 | 0.393 | 67.80 | 4.6 |
| 17.5 | 1.74 | 1.67 | 1.54 | 1.10 | 1.14 | 0.99 | 1.345 | 0.400 | 71.02 | 4.9 |
| 18.0 | 1.95 | 1.76 | 1.57 | 1.23 | 1.39 | 1.04 | 1.396 | 0.437 | 79.75 | 5.9 |
| 18.5 | 1.79 | 1.76 | 1.44 | 1.26 | 1.39 | 1.21 | 1.371 | 0.469 | 87.89 | 6.2 |
| 19.0 | 1.98 | 1.73 | 1.44 | 1.53 | 1.38 | 1.19 | 1.398 | 0.490 | 94.29 | 6.7 |
| 19.5 | 2.22 | 1.79 | 1.47 | 2.10 | 1.67 | 1.10 | 1.461 | 0.556 | 109.91 | 8.1 |
| 20.0 | 1.68 | 1.67 | 1.55 | 2.00 | 2.09 | 1.54 | 1.435 | 0.654 | 132.58 | 9.7 |
| 20.5 | 1.07 | 0.94 | 1.33 | 2.10 | 1.88 | 1.21 | 1.258 | 0.688 | 142.92 | 9.8 |
| 21.0 | 0.95 | 0.98 | 1.60 | 1.76 | 1.79 | 1.45 | 1.269 | 0.656 | 139.73 | 9.4 |
| 21.5 | 0.69 | 1.08 | 1.41 | 2.17 | 2.17 | 1.87 | 1.301 | 0.795 | 173.30 | 12.5 |
| 22.0 | 0.84 | 0.76 | 1.37 | 2.28 | 1.99 | 2.18 | 1.296 | 0.829 | 184.79 | 13.2 |
| 22.5 | 0.39 | 0.36 | 0.55 | 1.98 | 1.95 | 2.06 | 1.113 | 0.897 | 204.52 | 15.5 |
| 23.0 | 0.25 | 0.52 | 0.81 | 1.64 | 1.68 | 2.15 | 1.100 | 0.827 | 192.73 | 14.0 |

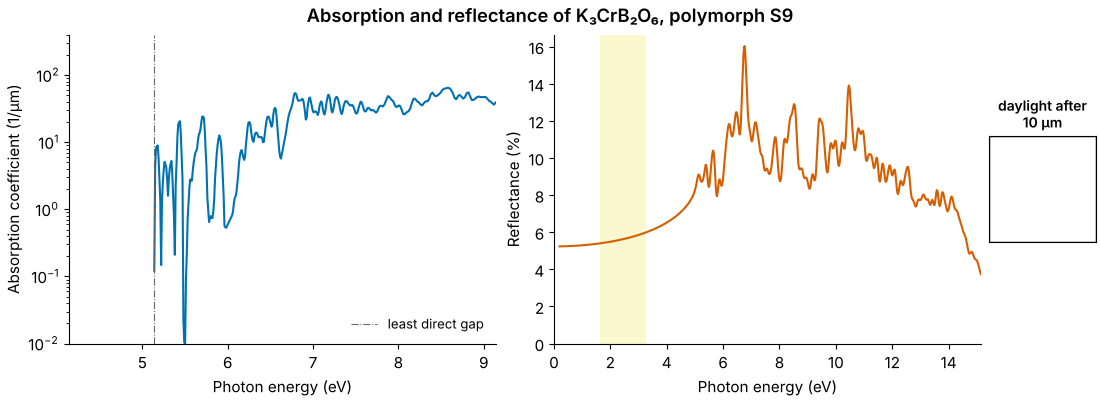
The absorption coefficient of the mean permittivity (left), and the reflectance face on as a mean over polarisations, smoothed by 0.05 eV (middle), moved up by 0.97 eV to HSE06's gap. Yellow marks the visible range. The square is the colour of daylight after 10 µm of the crystal, with no loss to reflection.

Daylight that has passed 10 µm of the crystal has the CIELAB coordinates L* 100, a* 0, b* 0, which is colourless. With no shift it has L* 100, a* 0, b* 0, which is colourless. Daylight and the eye are the CIE's standards, D65 and the observer of 1931.

These are the most prominent peaks of the mean ε₂ between bands below 15 eV, after smoothing by 0.1 eV. The shares are those of the transitions within 0.25 eV of each, by the shells on which they start and end.

| Energy (eV) | ε₂ | Largest shares |
| --- | --- | --- |
| 5.68 | 0.55 | O p → Cr d 48%, Cr d → Cr d 24% and O p → O p 10% |
| 6.84 | 2.06 | O p → Cr d 62%, O p → O p 12% and Cr d → Cr d 8% |
| 8.52 | 2.20 | O p → Cr d 44%, O p → O p 12% and O p → K s 10% |
| 9.50 | 2.06 | O p → Cr d 19%, O p → K d 19% and O p → O p 16% |
| 10.48 | 2.35 | O p → K d 26%, O p → Cr d 15% and O p → O p 13% |

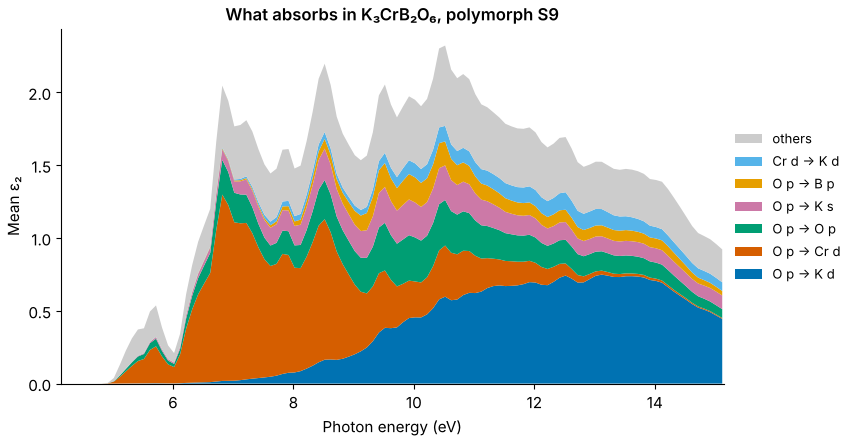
The mean ε₂, moved up by 0.97 eV to HSE06's gap, smoothed by 0.1 eV and split by the shells on which its transitions start and end. The shares are those at the coarser mesh's points, by the states' weights in the atoms' spheres.

#### Energy loss and films

A fast electron loses energy in proportion to −Im(1/ε), which peaks at a plasmon, where ε₁ passes through zero. A peak at which ε₁ stays far from zero comes from transitions between bands, and the main plasmon can lie above the range shown. Local fields, which are left out, move such peaks, and transitions above 30 eV count here only by their static part.

A free-standing film of thickness d passes the share |(1 − r²) e^(iδ) / (1 − r² e^(2iδ))|² of the light, with r = (√ε − 1)/(√ε + 1) and δ = 2π √ε d/λ. The table gives it in %, for the mean permittivity.

| Wavelength (nm) | 50 nm | 200 nm | 1000 nm |
| --- | --- | --- | --- |
| 193 | 52.3 | 9.8 | 0.0 |
| 248 | 81.8 | 96.9 | 72.3 |
| 355 | 78.4 | 95.7 | 82.3 |
| 405 | 80.5 | 81.3 | 97.5 |
| 486 | 83.9 | 83.8 | 84.9 |
| 589 | 87.6 | 97.9 | 80.2 |
| 656 | 89.4 | 99.9 | 98.0 |
| 1064 | 95.3 | 82.4 | 100.0 |
| 1550 | 97.7 | 82.1 | 99.2 |
| 2500 | 99.1 | 89.2 | 88.1 |

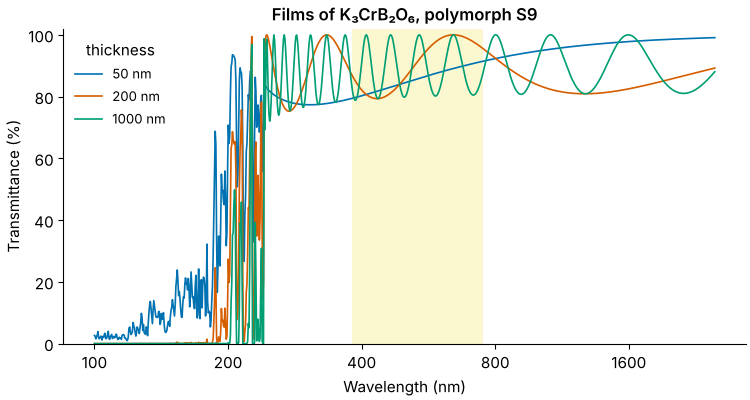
The transmittance of free-standing films of fine grains, with their interference fringes, moved up by 0.97 eV to HSE06's gap. Yellow marks the visible range.

#### Refractive index

Under the gap the principal indices are the roots of the tensor's eigenvalues, and the birefringence is the greatest less the least. The lattice's part, which lowers the index in the infrared, is left out.

| Wavelength (nm) | Least | Middle | Greatest | Mean | Birefringence |
| --- | --- | --- | --- | --- | --- |
| 248 | 1.766 | 1.796 | 1.846 | 1.803 | 0.080 |
| 355 | 1.634 | 1.659 | 1.681 | 1.658 | 0.047 |
| 405 | 1.618 | 1.641 | 1.662 | 1.640 | 0.044 |
| 486 | 1.603 | 1.625 | 1.645 | 1.624 | 0.042 |
| 589 | 1.594 | 1.614 | 1.634 | 1.614 | 0.040 |
| 656 | 1.590 | 1.610 | 1.630 | 1.610 | 0.040 |
| 1064 | 1.580 | 1.599 | 1.619 | 1.599 | 0.039 |
| 1550 | 1.577 | 1.596 | 1.615 | 1.596 | 0.038 |
| 2500 | 1.575 | 1.594 | 1.613 | 1.594 | 0.038 |
| 5000 | 1.575 | 1.593 | 1.613 | 1.594 | 0.038 |

The Abbe number is (n₅₈₉ − 1)/(n₄₈₆ − n₆₅₆) = 0.6138/0.01480 = 41. Infrared phonons and excitons, which are missing, would both lower it.

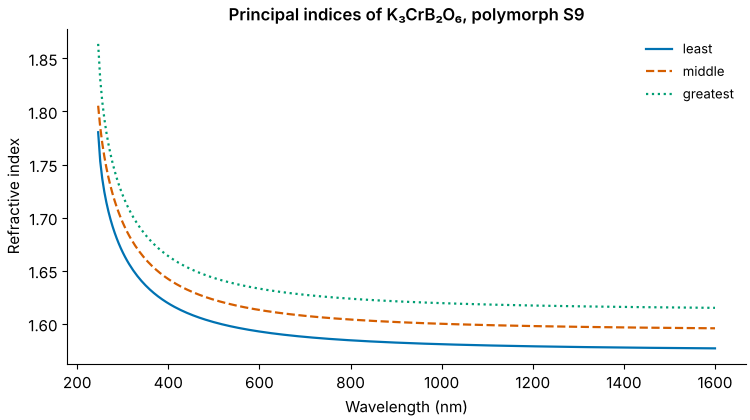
The three principal refractive indices where the crystal doesn't absorb by direct transitions, moved up by 0.97 eV to HSE06's gap. The lattice's part is left out.

Up to 3.86 eV the mean permittivity fits Sellmeier's form n² = 1.7518 + 0.7872 λ²/(λ² − 0.02657), with λ in µm, and misses by 1.8e-04 as a root mean square. From it come the group index, n − λ dn/dλ, and the dispersion of the group velocity, λ³/(2πc²) d²n/dλ². The lattice's part, which turns the dispersion negative in the infrared, is left out.

| Wavelength (nm) | Index | Group index | Dispersion (fs²/mm) |
| --- | --- | --- | --- |
| 355 | 1.658 | 1.819 | 401 |
| 405 | 1.641 | 1.751 | 294 |
| 486 | 1.624 | 1.694 | 206 |
| 589 | 1.614 | 1.658 | 151 |
| 656 | 1.610 | 1.644 | 129 |
| 1064 | 1.599 | 1.611 | 71 |
| 1550 | 1.596 | 1.602 | 47 |
| 2500 | 1.594 | 1.597 | 28 |

#### Error bars

Each value was found again from the coarser mesh's spectrum, and with the gap raised by its own error bar. Its error bar is the root of the sum of the two changes' squares. That covers the sampling of the Brillouin zone alone, and not along a₃, where both meshes have the same count. The last column has each value with r²SCAN+rVV10+U's own gap, and so shows how much it hangs on the functional. Neither covers excitons, local fields or the lattice's motion.

|  | Finer mesh | Coarser mesh | Gap raised by its error bar | ± | With no shift |
| --- | --- | --- | --- | --- | --- |
| Mean electronic permittivity after the shift | 2.539 | 2.541 | 2.539 | 0.003 | 2.683 |
| Least principal permittivity | 2.479 | 2.481 | 2.479 | 0.002 | 2.614 |
| Greatest principal permittivity | 2.599 | 2.604 | 2.599 | 0.005 | 2.751 |
| Mean index at 589 nm | 1.6138 | 1.6146 | 1.6137 | 0.0009 | 1.6676 |
| Birefringence at 589 nm without local fields | 0.0404 | 0.0412 | 0.0404 | 0.0008 | 0.0461 |
| Abbe number | 41.5 | 41.4 | 41.5 | 0.1 | 29.5 |
| Energy at which absorption first reaches 1 per µm (eV) | 5.142 | 5.142 | 5.143 | 0.000 | 4.171 |
| Absorption 0.5 eV above the least direct gap (1/µm) | 7.76 | 8.13 | 8.02 | 0.45 | 6.34 |
| Absorption 1 eV above the least direct gap (1/µm) | 6.04 | 5.04 | 5.87 | 1.02 | 5.08 |
| Reflectance at 589 nm (%) | 5.52 | 5.53 | 5.51 | 0.01 | 6.26 |

The error bar of HSE06's gaps is the 0.0025 eV between its two meshes, and covers the mesh alone.

#### Limits

The shift rests on HSE06. Another hybrid can give another gap, which the error bars don't cover.

Local fields differ between the axes, so they can change the birefringence by far more than its error bar here. A self-consistent response to a field includes them, and this spectrum doesn't.

Transitions within an open shell (d–d or f–f), which are weak but can set a crystal's colour, aren't described by independent electrons. Nor are the multiplets and the pull of a hole left in such a shell, so an edge that starts on one is rough.



Further known sources of error: the limited number of empty bands.

## Carrier masses of K3CrB2O6 (S9)

The bands are VASP's, in r²SCAN, with a Hubbard U where the polymorph has one.

The values are those of state S9, which stands for the polymorph.

### The bands

The cell, in Å, is the one relaxed in r²SCAN+rVV10, with 48 atoms. Tensors below are in its Cartesian frame, directions in square brackets are the nearest short multiples of its vectors, within 8°, and k-points are fractions of its reciprocal vectors.

```
    6.2576     0.0000     0.0000
    0.0000     7.5515     0.0000
    0.0000     0.0000    14.6678
```

The density was found in r²SCAN+U without spin–orbit coupling, in VASP, with plane waves to 500 eV on a 4×4×2 mesh. rVV10, which serves the forces, is left out. U − J is 2.2 eV on Cr d, as fixed by matching HSE06's moment in this compound. The moments were started opposed, as in the lowest of the calculated orders, and the cell ended with 0.0 μB. That state is kept at every temperature.

VASP printed these iterations, with the energy, its change and the residuals:

```
       N       E                     dE             d eps       ncg     rms          rms(c)
DAV:   1     0.708080279929E+04    0.70808E+04   -0.13660E+05 16720   0.164E+03
DAV:   2     0.108856013945E+04   -0.59922E+04   -0.57637E+04 26800   0.966E+02
DAV:   3    -0.342665849579E+03   -0.14312E+04   -0.13473E+04 30172   0.525E+02
DAV:   4    -0.620070044535E+03   -0.27740E+03   -0.27026E+03 30240   0.245E+02
DAV:   5    -0.667492087883E+03   -0.47422E+02   -0.45957E+02 30240   0.112E+02
DAV:   6    -0.678645702678E+03   -0.11154E+02   -0.10671E+02 30240   0.566E+01    0.820E+01
DAV:   7    -0.475832657737E+03    0.20281E+03   -0.24985E+02 27296   0.927E+01    0.344E+01
DAV:   8    -0.481251955228E+03   -0.54193E+01   -0.56803E+01 29376   0.425E+01    0.257E+01
DAV:   9    -0.479886737222E+03    0.13652E+01   -0.20796E+01 29072   0.256E+01    0.153E+01
DAV:  10    -0.479693071645E+03    0.19367E+00   -0.91835E+00 28280   0.145E+01    0.865E+00
DAV:  11    -0.480144150057E+03   -0.45108E+00   -0.20240E+00 28072   0.745E+00    0.296E+00
DAV:  12    -0.480206827526E+03   -0.62677E-01   -0.50178E-01 27792   0.501E+00    0.135E+00
DAV:  13    -0.480227189551E+03   -0.20362E-01   -0.73223E-02 29992   0.177E+00    0.113E+00
DAV:  14    -0.480227980382E+03   -0.79083E-03   -0.16600E-02 26120   0.617E-01    0.904E-01
DAV:  15    -0.480245364540E+03   -0.17384E-01   -0.42243E-02 25104   0.104E+00    0.374E-01
DAV:  16    -0.480244190388E+03    0.11742E-02   -0.69828E-03 27648   0.508E-01    0.115E-01
DAV:  17    -0.480244352462E+03   -0.16207E-03   -0.79576E-04 18760   0.193E-01    0.891E-02
DAV:  18    -0.480244605367E+03   -0.25290E-03   -0.33696E-04 14816   0.132E-01    0.480E-02
DAV:  19    -0.480244607813E+03   -0.24457E-05   -0.13349E-04 12992   0.147E-01    0.112E-02
DAV:  20    -0.480244616828E+03   -0.90150E-05   -0.11242E-04 12960   0.103E-01    0.949E-03
DAV:  21    -0.480244622187E+03   -0.53588E-05   -0.76154E-05 12960   0.119E-01
   1 F= -.48024462E+03 E0= -.48024462E+03  d E =-.851003E-12  mag=    -0.0000
```

Transport needs the bands' slopes within a few kT of each edge, which a uniform mesh smooths over where a valley is narrow. So the levels were found on an 8×6×4 mesh. No band bends sharply enough near an edge to need a finer spacing there. The mesh has 78 distinct k-points. 32 valence and 20 conduction levels come within 1.2 eV of the edges, and BoltzTraP2 fitted each by a Fourier series that reaches 108 Å in real space. The density, the levels and the fit took 12863 s on 16 CPUs (Intel Xeon).

These are the levels in eV that VASP returned at those k-points, beginning with the nearest to either edge. V1 is the highest valence level and C1 the lowest conduction level.

| k | V3 | V2 | V1 | C1 | C2 | C3 |
| --- | --- | --- | --- | --- | --- | --- |
| (0, 0.5, 0.5) | 2.2338 | 2.2338 | 2.2338 | 6.4171 | 6.4171 | 6.4172 |
| (0.5, 0.5, 0) | 2.2485 | 2.2594 | 2.2594 | 6.4678 | 6.4678 | 6.4703 |
| (0, 0.5, 0.25) | 2.2276 | 2.2403 | 2.2403 | 6.4174 | 6.4175 | 6.4180 |
| (0, 0.5, 0) | 2.2251 | 2.2430 | 2.2430 | 6.4179 | 6.4179 | 6.4188 |
| (0.375, 0.333, 0) | 2.2467 | 2.2510 | 2.2576 | 6.4560 | 6.4597 | 6.4634 |
| (0.375, −0.333, 0) | 2.2467 | 2.2510 | 2.2576 | 6.4560 | 6.4597 | 6.4634 |
| (0.5, 0.5, 0.25) | 2.2499 | 2.2576 | 2.2576 | 6.4683 | 6.4683 | 6.4701 |
| (0.375, 0.5, 0) | 2.2451 | 2.2571 | 2.2571 | 6.4598 | 6.4598 | 6.4629 |
| (0.5, 0.333, 0) | 2.2436 | 2.2559 | 2.2559 | 6.4673 | 6.4674 | 6.4682 |
| (0.375, 0.333, 0.25) | 2.2482 | 2.2486 | 2.2558 | 6.4568 | 6.4594 | 6.4638 |
| (0.375, −0.333, 0.25) | 2.2482 | 2.2486 | 2.2558 | 6.4568 | 6.4595 | 6.4637 |
| (0.25, 0.333, 0) | 2.2437 | 2.2461 | 2.2554 | 6.4374 | 6.4445 | 6.4492 |
| (0.25, −0.333, 0) | 2.2437 | 2.2461 | 2.2554 | 6.4374 | 6.4445 | 6.4491 |
| (0.375, 0.5, 0.25) | 2.2466 | 2.2551 | 2.2551 | 6.4604 | 6.4604 | 6.4626 |
| (0, 0, 0) | 2.2358 | 2.2548 | 2.2548 | 6.4410 | 6.4410 | 6.4589 |
| (0.25, 0.167, 0) | 2.2413 | 2.2458 | 2.2548 | 6.4419 | 6.4520 | 6.4549 |
| (0.25, −0.167, 0) | 2.2413 | 2.2458 | 2.2548 | 6.4419 | 6.4520 | 6.4549 |
| (0.125, 0.167, 0) | 2.2390 | 2.2485 | 2.2546 | 6.4340 | 6.4434 | 6.4466 |
| (0.125, −0.167, 0) | 2.2390 | 2.2485 | 2.2546 | 6.4340 | 6.4434 | 6.4466 |
| (0.5, 0.333, 0.25) | 2.2451 | 2.2539 | 2.2539 | 6.4676 | 6.4676 | 6.4682 |
| (0.25, 0.333, 0.25) | 2.2432 | 2.2453 | 2.2536 | 6.4386 | 6.4435 | 6.4497 |
| (0.25, −0.333, 0.25) | 2.2432 | 2.2453 | 2.2536 | 6.4386 | 6.4436 | 6.4496 |
| (0.125, 0, 0) | 2.2351 | 2.2534 | 2.2534 | 6.4442 | 6.4442 | 6.4594 |
| (0.5, 0.5, 0.5) | 2.2534 | 2.2534 | 2.2534 | 6.4693 | 6.4694 | 6.4694 |
| (0, 0.333, 0.25) | 2.2305 | 2.2435 | 2.2435 | 6.4232 | 6.4232 | 6.4266 |
| (0, 0.333, 0) | 2.2280 | 2.2463 | 2.2463 | 6.4233 | 6.4233 | 6.4278 |
| (0.375, 0.167, 0) | 2.2389 | 2.2462 | 2.2528 | 6.4547 | 6.4606 | 6.4642 |
| (0.375, −0.167, 0) | 2.2389 | 2.2462 | 2.2528 | 6.4547 | 6.4606 | 6.4642 |
| (0.25, 0.167, 0.25) | 2.2427 | 2.2431 | 2.2527 | 6.4434 | 6.4507 | 6.4556 |
| (0.25, −0.167, 0.25) | 2.2427 | 2.2431 | 2.2527 | 6.4435 | 6.4506 | 6.4556 |
| (0.125, 0.5, 0) | 2.2285 | 2.2455 | 2.2455 | 6.4242 | 6.4242 | 6.4269 |
| (0, 0.333, 0.5) | 2.2367 | 2.2367 | 2.2367 | 6.4243 | 6.4243 | 6.4243 |
| (0.125, 0.5, 0.25) | 2.2309 | 2.2428 | 2.2428 | 6.4243 | 6.4243 | 6.4262 |
| (0.125, −0.333, 0) | 2.2361 | 2.2442 | 2.2509 | 6.4243 | 6.4310 | 6.4343 |
| (0, 0.167, 0) | 2.2334 | 2.2522 | 2.2522 | 6.4347 | 6.4348 | 6.4479 |
| (0.125, 0.333, 0) | 2.2361 | 2.2442 | 2.2509 | 6.4244 | 6.4310 | 6.4343 |
| (0.125, 0.167, 0.25) | 2.2410 | 2.2452 | 2.2520 | 6.4356 | 6.4445 | 6.4449 |
| (0.125, −0.167, 0.25) | 2.2410 | 2.2452 | 2.2520 | 6.4356 | 6.4445 | 6.4448 |
| (0.375, 0.333, 0.5) | 2.2430 | 2.2518 | 2.2518 | 6.4584 | 6.4584 | 6.4644 |
| (0.375, −0.333, 0.5) | 2.2430 | 2.2518 | 2.2518 | 6.4584 | 6.4584 | 6.4644 |
| (0.125, 0.5, 0.5) | 2.2367 | 2.2367 | 2.2367 | 6.4249 | 6.4249 | 6.4250 |
| (0, 0, 0.25) | 2.2382 | 2.2516 | 2.2516 | 6.4437 | 6.4437 | 6.4564 |
| (0.125, 0.333, 0.25) | 2.2381 | 2.2412 | 2.2485 | 6.4250 | 6.4298 | 6.4340 |
| (0.125, −0.333, 0.25) | 2.2381 | 2.2412 | 2.2485 | 6.4250 | 6.4297 | 6.4340 |
| (0.25, 0.5, 0) | 2.2368 | 2.2513 | 2.2513 | 6.4411 | 6.4411 | 6.4452 |
| (0.375, 0.167, 0.25) | 2.2409 | 2.2435 | 2.2507 | 6.4558 | 6.4599 | 6.4644 |
| (0.375, −0.167, 0.25) | 2.2409 | 2.2435 | 2.2507 | 6.4558 | 6.4599 | 6.4644 |
| (0.375, 0.5, 0.5) | 2.2506 | 2.2506 | 2.2506 | 6.4617 | 6.4617 | 6.4618 |
| (0.125, 0, 0.25) | 2.2373 | 2.2504 | 2.2504 | 6.4463 | 6.4464 | 6.4571 |
| (0.25, 0, 0) | 2.2328 | 2.2502 | 2.2502 | 6.4517 | 6.4517 | 6.4610 |
| (0.125, 0.333, 0.5) | 2.2340 | 2.2432 | 2.2432 | 6.4271 | 6.4271 | 6.4345 |
| (0.125, −0.333, 0.5) | 2.2340 | 2.2432 | 2.2432 | 6.4271 | 6.4271 | 6.4345 |
| (0.5, 0.167, 0) | 2.2336 | 2.2494 | 2.2494 | 6.4646 | 6.4646 | 6.4659 |
| (0.5, 0.333, 0.5) | 2.2494 | 2.2494 | 2.2494 | 6.4680 | 6.4680 | 6.4681 |
| (0.25, 0.333, 0.5) | 2.2365 | 2.2493 | 2.2493 | 6.4412 | 6.4413 | 6.4507 |
| (0.25, −0.333, 0.5) | 2.2365 | 2.2493 | 2.2493 | 6.4412 | 6.4413 | 6.4506 |
| (0, 0.167, 0.25) | 2.2358 | 2.2491 | 2.2491 | 6.4362 | 6.4363 | 6.4457 |
| (0.25, 0.5, 0.25) | 2.2387 | 2.2490 | 2.2490 | 6.4419 | 6.4419 | 6.4448 |
| (0.25, 0.167, 0.5) | 2.2356 | 2.2477 | 2.2477 | 6.4471 | 6.4471 | 6.4573 |
| (0.25, −0.167, 0.5) | 2.2356 | 2.2477 | 2.2477 | 6.4471 | 6.4471 | 6.4573 |
| (0.25, 0, 0.25) | 2.2351 | 2.2475 | 2.2475 | 6.4530 | 6.4530 | 6.4595 |
| (0.375, 0, 0) | 2.2301 | 2.2474 | 2.2474 | 6.4598 | 6.4598 | 6.4635 |
| (0.5, 0.167, 0.25) | 2.2359 | 2.2470 | 2.2470 | 6.4650 | 6.4651 | 6.4660 |
| (0.5, 0, 0) | 2.2287 | 2.2463 | 2.2463 | 6.4635 | 6.4635 | 6.4647 |
| (0.125, 0.167, 0.5) | 2.2376 | 2.2462 | 2.2462 | 6.4398 | 6.4399 | 6.4482 |
| (0.125, −0.167, 0.5) | 2.2376 | 2.2462 | 2.2462 | 6.4398 | 6.4399 | 6.4481 |
| (0.375, 0.167, 0.5) | 2.2371 | 2.2458 | 2.2458 | 6.4582 | 6.4582 | 6.4648 |
| (0.375, −0.167, 0.5) | 2.2371 | 2.2458 | 2.2458 | 6.4582 | 6.4582 | 6.4648 |
| (0.375, 0, 0.25) | 2.2326 | 2.2448 | 2.2448 | 6.4604 | 6.4604 | 6.4630 |
| (0, 0, 0.5) | 2.2445 | 2.2445 | 2.2445 | 6.4502 | 6.4502 | 6.4502 |
| (0.5, 0, 0.25) | 2.2313 | 2.2438 | 2.2438 | 6.4640 | 6.4640 | 6.4647 |
| (0.25, 0.5, 0.5) | 2.2437 | 2.2437 | 2.2437 | 6.4435 | 6.4435 | 6.4435 |
| (0.125, 0, 0.5) | 2.2434 | 2.2434 | 2.2434 | 6.4517 | 6.4517 | 6.4517 |
| (0, 0.167, 0.5) | 2.2421 | 2.2421 | 2.2421 | 6.4407 | 6.4407 | 6.4407 |
| (0.5, 0.167, 0.5) | 2.2414 | 2.2414 | 2.2414 | 6.4657 | 6.4657 | 6.4657 |
| (0.25, 0, 0.5) | 2.2410 | 2.2410 | 2.2410 | 6.4560 | 6.4560 | 6.4560 |
| (0.375, 0, 0.5) | 2.2387 | 2.2387 | 2.2387 | 6.4618 | 6.4618 | 6.4618 |
| (0.5, 0, 0.5) | 2.2376 | 2.2376 | 2.2376 | 6.4646 | 6.4646 | 6.4646 |

BoltzTraP2 returned 2.2594 eV for the valence band's top and 6.4171 eV for the conduction band's bottom. Their difference is a gap of 4.158 eV, against 2.742 eV in the run that relaxed the cell, which had rVV10 and other settings, and no Hubbard term. The gap is left as it is, with no hybrid's correction.

A series can swing between its points, so 40 further k-points beside the edges were calculated and kept out of the fit:

| k | V1 calculated | V1 fitted | C1 calculated | C1 fitted |
| --- | --- | --- | --- | --- |
| (0.009, 0.329, 0.011) | 2.2468 | 2.2467 | 6.4232 | 6.4232 |
| (0.006, 0.359, −0.028) | 2.2456 | 2.2456 | 6.4215 | 6.4216 |
| (−0.024, 0.349, 0.071) | 2.2462 | 2.2464 | 6.4216 | 6.4215 |
| (−0.044, 0.401, −0.057) | 2.2453 | 2.2454 | 6.4193 | 6.4193 |
| (0.009, 0.329, 0.261) | 2.2437 | 2.2436 | 6.4233 | 6.4232 |
| (0.006, 0.359, 0.222) | 2.2434 | 2.2436 | 6.4214 | 6.4213 |
| (−0.024, 0.349, 0.321) | 2.2421 | 2.2414 | 6.4217 | 6.4218 |
| (−0.044, 0.401, 0.193) | 2.2437 | 2.2440 | 6.4192 | 6.4191 |
| (0.009, 0.495, 0.011) | 2.2431 | 2.2430 | 6.4179 | 6.4179 |
| (0.006, −0.474, −0.028) | 2.2431 | 2.2431 | 6.4180 | 6.4180 |
| (−0.024, −0.484, 0.071) | 2.2430 | 2.2431 | 6.4180 | 6.4180 |
| (−0.044, −0.432, −0.057) | 2.2444 | 2.2446 | 6.4187 | 6.4187 |
| (0.009, 0.495, 0.261) | 2.2401 | 2.2400 | 6.4174 | 6.4174 |
| (0.006, −0.474, 0.222) | 2.2410 | 2.2412 | 6.4176 | 6.4177 |
| (−0.024, −0.484, 0.321) | 2.2389 | 2.2382 | 6.4175 | 6.4175 |
| (−0.044, −0.432, 0.193) | 2.2429 | 2.2432 | 6.4185 | 6.4184 |
| (0.009, 0.495, −0.489) | 2.2341 | 2.2339 | 6.4172 | 6.4171 |
| (0.006, −0.474, 0.472) | 2.2347 | 2.2341 | 6.4173 | 6.4173 |
| (−0.024, −0.484, −0.429) | 2.2360 | 2.2349 | 6.4174 | 6.4174 |
| (−0.044, −0.432, 0.443) | 2.2371 | 2.2362 | 6.4186 | 6.4187 |
| (0.384, 0.329, 0.011) | 2.2575 | 2.2575 | 6.4571 | 6.4571 |
| (0.381, 0.359, −0.028) | 2.2579 | 2.2580 | 6.4575 | 6.4574 |
| (0.351, 0.349, 0.071) | 2.2574 | 2.2575 | 6.4530 | 6.4530 |
| (0.331, 0.401, −0.057) | 2.2571 | 2.2572 | 6.4511 | 6.4510 |
| (0.384, 0.495, 0.011) | 2.2575 | 2.2575 | 6.4607 | 6.4607 |
| (0.381, −0.474, −0.028) | 2.2578 | 2.2578 | 6.4600 | 6.4600 |
| (0.351, −0.484, 0.071) | 2.2564 | 2.2565 | 6.4563 | 6.4563 |
| (0.331, −0.432, −0.057) | 2.2567 | 2.2568 | 6.4519 | 6.4518 |
| (0.384, −0.338, 0.011) | 2.2577 | 2.2577 | 6.4573 | 6.4573 |
| (0.381, −0.307, −0.028) | 2.2570 | 2.2571 | 6.4563 | 6.4564 |
| (0.351, −0.317, 0.071) | 2.2571 | 2.2572 | 6.4523 | 6.4524 |
| (0.331, −0.265, −0.057) | 2.2562 | 2.2563 | 6.4488 | 6.4489 |
| (−0.491, 0.495, 0.011) | 2.2594 | 2.2594 | 6.4677 | 6.4678 |
| (−0.493, −0.474, −0.028) | 2.2593 | 2.2593 | 6.4677 | 6.4678 |
| (0.476, −0.484, 0.071) | 2.2592 | 2.2593 | 6.4674 | 6.4675 |
| (0.456, −0.432, −0.057) | 2.2590 | 2.2591 | 6.4662 | 6.4662 |
| (−0.491, 0.495, 0.261) | 2.2574 | 2.2574 | 6.4683 | 6.4683 |
| (−0.493, −0.474, 0.222) | 2.2578 | 2.2580 | 6.4681 | 6.4681 |
| (0.476, −0.484, 0.321) | 2.2565 | 2.2560 | 6.4682 | 6.4683 |
| (0.456, −0.432, 0.193) | 2.2579 | 2.2581 | 6.4665 | 6.4664 |

Over all the bands, weighted by how near each level is to its edge, the root mean square miss is 0.2 meV. The series doesn't overshoot the calculated edges.

### Valleys and band edges

A valley is a minimum of a band's distance from the gap. Minima with a barrier of under 15 meV between them count as one valley, which is placed at a point of symmetry if it holds one, and its depth is that of its lowest point. These lie within 0.3 eV of their edge. Copies are those that symmetry makes, less any that are joined in that way, and more copies or bands hold more carriers at the same energy. Each band here holds one electron to a cell, since the two spins are counted apart.

| Carriers | k | Depth (eV) | Copies | Bands |
| --- | --- | --- | --- | --- |
| holes | (0.5, 0.5, 0) | 0.000 | 1 | 2 |
| holes | (0.5, 0.5, 0.5) | 0.006 | 1 | 2 |
| holes | (0.5, 0, 0) | 0.154 | 1 | 2 |
| holes | (0.5, 0, 0.5) | 0.160 | 1 | 2 |
| electrons | (0, 0.5, 0.5) | 0.000 | 1 | 4 |
| electrons | (0, 0.5, 0) | 0.097 | 1 | 2 |
| electrons | (0, 0.5, 0.5) | 0.101 | 1 | 2 |

The highest valence band is 0.03 eV wide among the calculated points, and the lowest conduction band 0.05 eV.

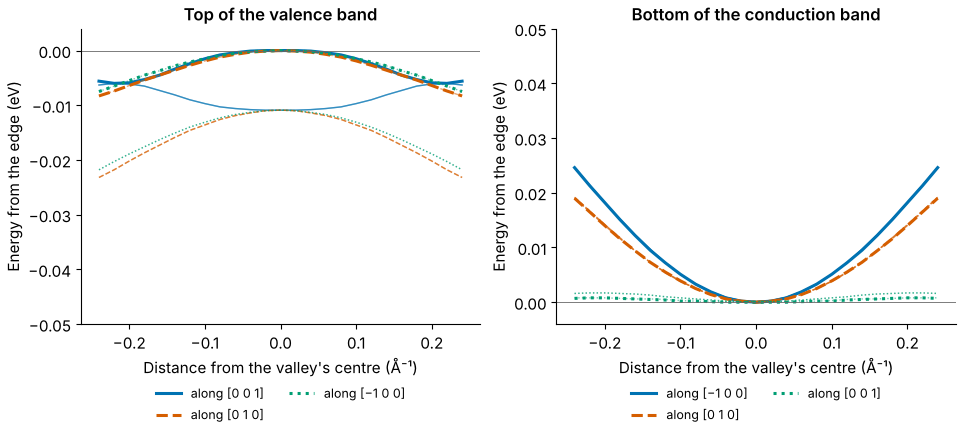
The interpolated bands of K3CrB2O6 (S9) near each edge, in r²SCAN+U, along the three principal axes of that side's conductivity. Thick lines are the band at the edge, and thin ones any of the next three that come into view. The two panels have their own scales.

The band at the holes' edge, in eV from that edge, through k = (0.5, 0.5, 0):

| Distance (Å⁻¹) | Along [0 0 1] | Along [0 1 0] | Along [−1 0 0] |
| --- | --- | --- | --- |
| −0.24 | −0.0056 | −0.0083 | −0.0075 |
| −0.22 | −0.0060 | −0.0074 | −0.0065 |
| −0.20 | −0.0059 | −0.0064 | −0.0055 |
| −0.18 | −0.0053 | −0.0054 | −0.0045 |
| −0.16 | −0.0045 | −0.0045 | −0.0037 |
| −0.14 | −0.0034 | −0.0036 | −0.0028 |
| −0.12 | −0.0024 | −0.0027 | −0.0021 |
| −0.10 | −0.0015 | −0.0019 | −0.0015 |
| −0.08 | −0.0008 | −0.0012 | −0.0009 |
| −0.06 | −0.0004 | −0.0007 | −0.0005 |
| −0.04 | −0.0001 | −0.0003 | −0.0002 |
| −0.02 | 0.0000 | −0.0001 | −0.0001 |
| 0.00 | 0.0000 | 0.0000 | 0.0000 |
| 0.02 | 0.0000 | −0.0001 | −0.0001 |
| 0.04 | −0.0001 | −0.0003 | −0.0002 |
| 0.06 | −0.0004 | −0.0007 | −0.0005 |
| 0.08 | −0.0008 | −0.0012 | −0.0009 |
| 0.10 | −0.0015 | −0.0019 | −0.0015 |
| 0.12 | −0.0024 | −0.0027 | −0.0021 |
| 0.14 | −0.0034 | −0.0036 | −0.0028 |
| 0.16 | −0.0045 | −0.0045 | −0.0037 |
| 0.18 | −0.0053 | −0.0054 | −0.0045 |
| 0.20 | −0.0059 | −0.0064 | −0.0055 |
| 0.22 | −0.0060 | −0.0074 | −0.0065 |
| 0.24 | −0.0056 | −0.0083 | −0.0075 |

Its rise is its mean move away from the gap at ±0.04 Å⁻¹, and a parabola has m/mₑ = 3.81 eV Å² × k² over that rise. These masses are the fitted series' at this one point, and the next section's average over all the warm carriers.

| Along | Rise (meV) | Mass (mₑ) |
| --- | --- | --- |
| [0 0 1] | 0.10 | flat |
| [0 1 0] | 0.30 | 20 |
| [−1 0 0] | 0.20 | flat |

The band at the electrons' edge, in eV from that edge, through k = (0, 0.5, 0.5):

| Distance (Å⁻¹) | Along [−1 0 0] | Along [0 1 0] | Along [0 0 1] |
| --- | --- | --- | --- |
| −0.24 | 0.0246 | 0.0190 | 0.0007 |
| −0.22 | 0.0213 | 0.0165 | 0.0008 |
| −0.20 | 0.0182 | 0.0140 | 0.0008 |
| −0.18 | 0.0151 | 0.0116 | 0.0007 |
| −0.16 | 0.0122 | 0.0094 | 0.0006 |
| −0.14 | 0.0095 | 0.0073 | 0.0005 |
| −0.12 | 0.0072 | 0.0055 | 0.0004 |
| −0.10 | 0.0051 | 0.0039 | 0.0002 |
| −0.08 | 0.0033 | 0.0025 | 0.0002 |
| −0.06 | 0.0019 | 0.0014 | 0.0001 |
| −0.04 | 0.0008 | 0.0006 | 0.0000 |
| −0.02 | 0.0002 | 0.0002 | 0.0000 |
| 0.00 | 0.0000 | 0.0000 | 0.0000 |
| 0.02 | 0.0002 | 0.0002 | 0.0000 |
| 0.04 | 0.0008 | 0.0006 | 0.0000 |
| 0.06 | 0.0019 | 0.0014 | 0.0001 |
| 0.08 | 0.0033 | 0.0025 | 0.0002 |
| 0.10 | 0.0051 | 0.0039 | 0.0002 |
| 0.12 | 0.0072 | 0.0055 | 0.0004 |
| 0.14 | 0.0095 | 0.0073 | 0.0005 |
| 0.16 | 0.0122 | 0.0094 | 0.0006 |
| 0.18 | 0.0151 | 0.0116 | 0.0007 |
| 0.20 | 0.0182 | 0.0140 | 0.0008 |
| 0.22 | 0.0213 | 0.0165 | 0.0008 |
| 0.24 | 0.0246 | 0.0190 | 0.0007 |

Its rises and masses are found in the same way.

| Along | Rise (meV) | Mass (mₑ) |
| --- | --- | --- |
| [−1 0 0] | 0.80 | 7.6 |
| [0 1 0] | 0.60 | 10 |
| [0 0 1] | 0.00 | flat |

### Effective masses

The mass that counts for conduction averages over every valley and band that the carriers occupy. With one time τ between collisions, σ = ne²τ/m, so the calculated σ/τ and n give the tensor 1/m without any knowledge of τ.

For holes at 300 K, BoltzTraP2 returned these densities and conductivities, with σ/τ in 10¹⁶ S/(m s):

| Fermi level into the band (eV) | Holes per cm³ | xx | xy | xz | yy | yz | zz |
| --- | --- | --- | --- | --- | --- | --- | --- |
| −0.320 | 1.33×10¹⁶ | 0.0002 | 0.0000 | 0.0000 | 0.0003 | 0.0000 | 0.0004 |
| −0.300 | 2.88×10¹⁶ | 0.0004 | 0.0000 | 0.0000 | 0.0006 | 0.0000 | 0.0008 |
| −0.280 | 6.24×10¹⁶ | 0.0010 | 0.0000 | 0.0000 | 0.0013 | 0.0000 | 0.0017 |
| −0.260 | 1.35×10¹⁷ | 0.0021 | 0.0000 | 0.0000 | 0.0027 | 0.0000 | 0.0037 |
| −0.240 | 2.93×10¹⁷ | 0.0046 | 0.0000 | 0.0000 | 0.0059 | 0.0000 | 0.0081 |
| −0.220 | 6.35×10¹⁷ | 0.0099 | 0.0000 | 0.0000 | 0.0127 | 0.0000 | 0.0175 |
| −0.200 | 1.38×10¹⁸ | 0.0214 | 0.0000 | 0.0000 | 0.0276 | 0.0000 | 0.0380 |
| −0.180 | 2.98×10¹⁸ | 0.0464 | 0.0000 | 0.0000 | 0.0598 | 0.0000 | 0.0824 |
| −0.160 | 6.46×10¹⁸ | 0.1005 | 0.0000 | 0.0000 | 0.1295 | 0.0000 | 0.1784 |
| −0.140 | 1.40×10¹⁹ | 0.2174 | 0.0000 | 0.0000 | 0.2799 | 0.0000 | 0.3856 |
| −0.120 | 3.02×10¹⁹ | 0.4685 | 0.0000 | 0.0000 | 0.6033 | 0.0000 | 0.8311 |
| −0.100 | 6.51×10¹⁹ | 1.0031 | 0.0000 | 0.0000 | 1.2917 | 0.0000 | 1.7796 |

Between those rows, the 1.0×10¹⁷ holes per cm³ of a net doping of 10¹⁷ have this σ/τ, in the same unit:

```
    0.001558     0.000000     0.000000
    0.000000     0.002006     0.000000
    0.000000     0.000000     0.002763
```

Dividing by ne²/mₑ = 0.2818, also in that unit, gives 1/m in 1/mₑ:

```
    0.00553     0.00000     0.00000
    0.00000     0.00712     0.00000
    0.00000     0.00000     0.00981
```

Its principal masses are over 30 along [0 0 1], over 30 along [0 1 0] and over 30 along [1 0 0]. The conductivity mass of grains side by side is their harmonic mean, 134 mₑ, which says only that the band is flat and its carriers are localised. The Fermi level lies 0.268 eV from the edge, inside the gap, where one parabolic band of free electrons would hold 7.96×10¹⁴ per cm³. The density-of-states mass is therefore (1.00×10¹⁷/7.96×10¹⁴)^(2/3) = 25.1 mₑ.

With four different tenths of the k-points left out of the fit, though never the two at the edges, the conductivity mass is 134.6, 133.3, 136.0 and 133.7. Its largest change, 2.4 mₑ, is taken as the error from the sampling.

For electrons at 300 K, BoltzTraP2 returned these densities and conductivities, with σ/τ in 10¹⁶ S/(m s):

| Fermi level into the band (eV) | Electrons per cm³ | xx | xy | xz | yy | yz | zz |
| --- | --- | --- | --- | --- | --- | --- | --- |
| −0.310 | 1.22×10¹⁶ | 0.0013 | 0.0000 | 0.0000 | 0.0007 | 0.0000 | 0.0001 |
| −0.290 | 2.65×10¹⁶ | 0.0027 | 0.0000 | 0.0000 | 0.0015 | 0.0000 | 0.0002 |
| −0.270 | 5.74×10¹⁶ | 0.0059 | 0.0000 | 0.0000 | 0.0032 | 0.0000 | 0.0003 |
| −0.250 | 1.24×10¹⁷ | 0.0128 | 0.0000 | 0.0000 | 0.0069 | 0.0000 | 0.0007 |
| −0.230 | 2.70×10¹⁷ | 0.0278 | 0.0000 | 0.0000 | 0.0150 | 0.0000 | 0.0016 |
| −0.210 | 5.85×10¹⁷ | 0.0602 | 0.0000 | 0.0000 | 0.0325 | 0.0000 | 0.0035 |
| −0.190 | 1.27×10¹⁸ | 0.1304 | 0.0000 | 0.0000 | 0.0704 | 0.0000 | 0.0076 |
| −0.170 | 2.75×10¹⁸ | 0.2825 | −0.0001 | 0.0000 | 0.1526 | 0.0000 | 0.0165 |
| −0.150 | 5.95×10¹⁸ | 0.6115 | −0.0001 | 0.0000 | 0.3302 | 0.0000 | 0.0357 |
| −0.130 | 1.29×10¹⁹ | 1.3216 | −0.0003 | 0.0000 | 0.7133 | 0.0000 | 0.0773 |
| −0.110 | 2.78×10¹⁹ | 2.8468 | −0.0007 | 0.0000 | 1.5348 | 0.0000 | 0.1666 |
| −0.090 | 5.98×10¹⁹ | 6.0875 | −0.0015 | 0.0000 | 3.2741 | 0.0000 | 0.3567 |

Between those rows, the 1.0×10¹⁷ electrons per cm³ of a net doping of 10¹⁷ have this σ/τ, in the same unit:

```
    0.010292    -0.000002     0.000000
   -0.000002     0.005560     0.000000
    0.000000     0.000000     0.000601
```

Dividing by ne²/mₑ = 0.2818, also in that unit, gives 1/m in 1/mₑ:

```
    0.03652    -0.00001     0.00000
   -0.00001     0.01973     0.00000
    0.00000     0.00000     0.00213
```

Its principal masses are 27 along [1 0 0], over 30 along [0 1 0] and over 30 along [0 0 1]. The conductivity mass of grains side by side is their harmonic mean, 51.4 mₑ, which says only that the band is flat and its carriers are localised. The Fermi level lies 0.256 eV from the edge, inside the gap, where one parabolic band of free electrons would hold 1.27×10¹⁵ per cm³. The density-of-states mass is therefore (1.00×10¹⁷/1.27×10¹⁵)^(2/3) = 18.3 mₑ.

With four different tenths of the k-points left out of the fit, though never the two at the edges, the conductivity mass is 51.45, 51.36, 51.56 and 51.39. Its largest change, 0.18 mₑ, is taken as the error from the sampling. BoltzTraP2's four fits and sums, for both carriers, took 11 s on 4 CPUs (AMD EPYC).

Hotter carriers reach further from the edge, where a band is no longer a parabola and other valleys begin:

| Carriers | T (K) | Lightest | Middle | Heaviest | Conductivity mass | Density-of-states mass |
| --- | --- | --- | --- | --- | --- | --- |
| holes | 300 | over 30 | over 30 | over 30 | over 30 | 25.1 |
| holes | 600 | over 30 | over 30 | over 30 | over 30 | 15.7 |
| holes | 900 | over 30 | over 30 | over 30 | over 30 | 11.8 |
| electrons | 300 | 27.4 | over 30 | over 30 | over 30 | 18.3 |
| electrons | 600 | over 30 | over 30 | over 30 | over 30 | 14.0 |
| electrons | 900 | over 30 | over 30 | over 30 | over 30 | 11.4 |

### The undoped crystal

A band holds carriers as N = 2(m kT/2πħ²)^(3/2) levels at its edge would, with m the density-of-states mass above. Heat then excites nᵢ = √(N_c N_v) exp(−E_g/2kT) of each kind. The gap is 4.158 eV, as these bands have it, and is kept at its value for atoms at rest.

| T (K) | N_c (per cm³) | N_v (per cm³) | E_g/2kT | nᵢ (per cm³) | Fermi level above the valence top (eV) |
| --- | --- | --- | --- | --- | --- |
| 300 | 1.97×10²¹ | 3.15×10²¹ | 80.41 | 2.98×10⁻¹⁴ | 2.085 |
| 600 | 3.71×10²¹ | 4.40×10²¹ | 40.21 | 14000 | 2.083 |
| 900 | 4.99×10²¹ | 5.30×10²¹ | 26.80 | 1.18×10¹⁰ | 2.081 |

### Limits

A mass's error bar is its largest change when a tenth of the k-points is left out of the fit. That covers the sampling alone, and not the functional or the model. Any open shell's filling is the one in which the run settled, and wasn't compared with others. No Boltzmann mobility is given. Moments that heat has disordered would scatter the carriers and change their bands, which this calculation leaves out. Whether the crystal can be doped is a question for its defects.

## Thermoelectric transport in K3CrB2O6 (S9)

The bands are VASP's, in r²SCAN, with a Hubbard U where the polymorph has one.

The values are those of state S9, which stands for the polymorph. The bands, and any rates of scattering, are those of the calculation of the carriers.

### From the bands alone

The Seebeck coefficient S is the mean entropy that a carrier takes with it, over its charge. It depends on how the time between collisions changes with energy, and not on its size, so with few carriers, all of one kind, the bands nearly settle it. Rigid bands are filled to each doping. Two simple models show how much it hangs on the scattering: one time for all carriers, and a rate in proportion to the density of states, as sound waves give. σ/τ is the conductivity for each second of that one time. A mean S is tr(σS)/tr σ, in which each direction counts by its conductivity, so off-diagonal terms can put it outside the three entries shown. The second model's rate can turn the sign of S, which is that model's doing and no prediction. Where heat excites about as many carriers as the doping gives, electrons and holes cancel in S, which then hangs on the gap and on the ratio of their times.

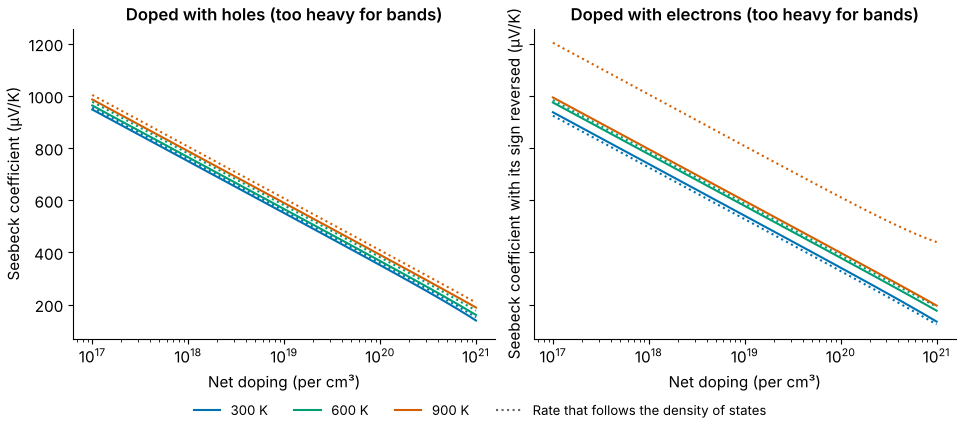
The Seebeck coefficient of K3CrB2O6 (S9) from its bands alone, for grains side by side. Solid lines give every carrier the same time between collisions, and dotted ones a rate of scattering in proportion to the density of states. Where the carriers are too heavy for bands, the values are only formal.

With holes, which are too heavy for band transport, so that these are formal values, BoltzTraP2's sums give the following, with S in μV/K:

| T (K) | Net doping per cm³ | Fermi level into the band (eV) | S xx | S yy | S zz | Mean S | Mean S in the second model | σ/τ (S/(m s)) |
| --- | --- | --- | --- | --- | --- | --- | --- | --- |
| 300 | 10¹⁷ | −0.268 | +948 | +948 | +947 | +948 | +956 | 2.11×10¹³ |
| 300 | 3×10¹⁷ | −0.239 | +853 | +854 | +852 | +853 | +861 | 6.33×10¹³ |
| 300 | 10¹⁸ | −0.208 | +749 | +750 | +749 | +749 | +757 | 2.11×10¹⁴ |
| 300 | 3×10¹⁸ | −0.180 | +654 | +655 | +654 | +654 | +663 | 6.32×10¹⁴ |
| 300 | 10¹⁹ | −0.149 | +551 | +551 | +550 | +551 | +559 | 2.11×10¹⁵ |
| 300 | 3×10¹⁹ | −0.120 | +456 | +457 | +455 | +456 | +464 | 6.30×10¹⁵ |
| 300 | 10²⁰ | −0.089 | +351 | +352 | +350 | +351 | +359 | 2.07×10¹⁶ |
| 300 | 3×10²⁰ | −0.059 | +253 | +254 | +253 | +253 | +263 | 6.02×10¹⁶ |
| 300 | 10²¹ | −0.024 | +139 | +140 | +137 | +139 | +151 | 1.76×10¹⁷ |
| 600 | 10¹⁷ | −0.553 | +963 | +977 | +953 | +963 | +977 | 1.09×10¹³ |
| 600 | 3×10¹⁷ | −0.496 | +868 | +882 | +858 | +869 | +883 | 3.27×10¹³ |
| 600 | 10¹⁸ | −0.434 | +764 | +779 | +754 | +765 | +779 | 1.09×10¹⁴ |
| 600 | 3×10¹⁸ | −0.377 | +669 | +684 | +659 | +670 | +684 | 3.27×10¹⁴ |
| 600 | 10¹⁹ | −0.315 | +566 | +580 | +556 | +566 | +580 | 1.09×10¹⁵ |
| 600 | 3×10¹⁹ | −0.258 | +471 | +485 | +461 | +471 | +486 | 3.26×10¹⁵ |
| 600 | 10²⁰ | −0.195 | +366 | +381 | +356 | +367 | +381 | 1.07×10¹⁶ |
| 600 | 3×10²⁰ | −0.136 | +270 | +285 | +259 | +270 | +285 | 3.13×10¹⁶ |
| 600 | 10²¹ | −0.068 | +159 | +178 | +145 | +160 | +177 | 9.27×10¹⁶ |
| 900 | 10¹⁷ | −0.844 | +987 | +1009 | +965 | +986 | +1004 | 7.45×10¹² |
| 900 | 3×10¹⁷ | −0.758 | +893 | +914 | +870 | +892 | +909 | 2.24×10¹³ |
| 900 | 10¹⁸ | −0.665 | +789 | +810 | +766 | +788 | +805 | 7.45×10¹³ |
| 900 | 3×10¹⁸ | −0.580 | +694 | +716 | +671 | +693 | +710 | 2.23×10¹⁴ |
| 900 | 10¹⁹ | −0.486 | +591 | +612 | +568 | +589 | +607 | 7.44×10¹⁴ |
| 900 | 3×10¹⁹ | −0.401 | +496 | +517 | +473 | +495 | +512 | 2.23×10¹⁵ |
| 900 | 10²⁰ | −0.307 | +392 | +413 | +368 | +391 | +408 | 7.36×10¹⁵ |
| 900 | 3×10²⁰ | −0.219 | +296 | +319 | +272 | +295 | +313 | 2.15×10¹⁶ |
| 900 | 10²¹ | −0.118 | +190 | +215 | +161 | +189 | +208 | 6.52×10¹⁶ |

With four different tenths of the k-points left out of the fit, the mean S at 300 K and 10¹⁹ holes per cm³ is +550.6, +550.8, +550.6 and +550.6.

With electrons, which are too heavy for band transport, so that these are formal values, BoltzTraP2's sums give the following, with S in μV/K:

| T (K) | Net doping per cm³ | Fermi level into the band (eV) | S xx | S yy | S zz | Mean S | Mean S in the second model | σ/τ (S/(m s)) |
| --- | --- | --- | --- | --- | --- | --- | --- | --- |
| 300 | 10¹⁷ | −0.256 | −945 | −921 | −956 | −937 | −924 | 5.48×10¹³ |
| 300 | 3×10¹⁷ | −0.227 | −850 | −826 | −861 | −843 | −829 | 1.65×10¹⁴ |
| 300 | 10¹⁸ | −0.196 | −747 | −723 | −757 | −739 | −726 | 5.48×10¹⁴ |
| 300 | 3×10¹⁸ | −0.168 | −652 | −628 | −662 | −644 | −631 | 1.64×10¹⁵ |
| 300 | 10¹⁹ | −0.137 | −548 | −524 | −559 | −540 | −527 | 5.47×10¹⁵ |
| 300 | 3×10¹⁹ | −0.108 | −453 | −429 | −464 | −445 | −432 | 1.63×10¹⁶ |
| 300 | 10²⁰ | −0.076 | −349 | −324 | −359 | −341 | −328 | 5.36×10¹⁶ |
| 300 | 3×10²⁰ | −0.047 | −253 | −227 | −263 | −245 | −232 | 1.54×10¹⁷ |
| 300 | 10²¹ | −0.011 | −144 | −113 | −152 | −134 | −124 | 4.35×10¹⁷ |
| 600 | 10¹⁷ | −0.544 | −985 | −949 | −989 | −975 | −984 | 2.68×10¹³ |
| 600 | 3×10¹⁷ | −0.487 | −890 | −855 | −894 | −880 | −889 | 8.04×10¹³ |
| 600 | 10¹⁸ | −0.425 | −786 | −751 | −790 | −776 | −785 | 2.68×10¹⁴ |
| 600 | 3×10¹⁸ | −0.368 | −691 | −656 | −696 | −682 | −691 | 8.04×10¹⁴ |
| 600 | 10¹⁹ | −0.306 | −588 | −552 | −592 | −578 | −587 | 2.68×10¹⁵ |
| 600 | 3×10¹⁹ | −0.249 | −493 | −458 | −497 | −483 | −492 | 8.00×10¹⁵ |
| 600 | 10²⁰ | −0.186 | −389 | −353 | −393 | −379 | −388 | 2.64×10¹⁶ |
| 600 | 3×10²⁰ | −0.128 | −293 | −257 | −297 | −283 | −294 | 7.68×10¹⁶ |
| 600 | 10²¹ | −0.060 | −187 | −146 | −191 | −176 | −191 | 2.30×10¹⁷ |
| 900 | 10¹⁷ | −0.839 | −1000 | −969 | −1031 | −994 | −1204 | 1.80×10¹³ |
| 900 | 3×10¹⁷ | −0.754 | −906 | −875 | −937 | −899 | −1109 | 5.39×10¹³ |
| 900 | 10¹⁸ | −0.660 | −802 | −771 | −833 | −795 | −1005 | 1.80×10¹⁴ |
| 900 | 3×10¹⁸ | −0.575 | −707 | −676 | −738 | −701 | −911 | 5.38×10¹⁴ |
| 900 | 10¹⁹ | −0.482 | −603 | −573 | −635 | −597 | −807 | 1.79×10¹⁵ |
| 900 | 3×10¹⁹ | −0.396 | −509 | −478 | −540 | −502 | −713 | 5.37×10¹⁵ |
| 900 | 10²⁰ | −0.302 | −405 | −374 | −436 | −398 | −611 | 1.77×10¹⁶ |
| 900 | 3×10²⁰ | −0.215 | −309 | −278 | −342 | −303 | −522 | 5.20×10¹⁶ |
| 900 | 10²¹ | −0.115 | −202 | −169 | −239 | −196 | −439 | 1.59×10¹⁷ |

With four different tenths of the k-points left out of the fit, the mean S at 300 K and 10¹⁹ electrons per cm³ is −540.3, −540.3, −540.3 and −540.4.

### Limits

The error bar on a Seebeck coefficient from the bands alone is its largest change when a tenth of the k-points is left out of the fit. That covers the sampling alone, and not the functional or the model. U − J is 2.2 eV on Cr d, as fixed by matching HSE06's moment in this compound. The moments were started opposed, as in the lowest of the calculated orders, and the cell ended with 0.0 μB. That state is kept at every temperature. Any open shell's filling is the one in which the run settled, and wasn't compared with others. No power factor is given. Moments that heat has disordered would scatter the carriers and change their bands, which this calculation leaves out. The holes are so heavy that they may hop, and the Seebeck coefficient of a band then doesn't apply. The electrons are so heavy that they may hop, and the Seebeck coefficient of a band then doesn't apply. The bands are taken as rigid, and as they are at 0 K. Whether the crystal can be doped so far, or survives these temperatures, isn't decided here.
